# Simulated properties of SrMnAg2I8, polymorph F3

The nominal charges in SrMnAg2I8 are Sr +2, Mn +4, Ag +1 and I -1. A structure search gave the polymorphs and their orderings their names. “The learned potential” is the interatomic potential of that search. Our DFT code, like VASP, is a plane-wave DFT code. r²SCAN+EpsX is a hybrid whose share of exact exchange is set by the crystal's calculated ε∞. These logs supplement a report on the compound, whose other calculations supply the inputs that aren't derived here.

F3-1, one ordering of polymorph F3, as relaxed in r²SCAN+rVV10 with no U, in fractional coordinates:
P1; a 4.439, b 17.596, c 22.474, α 79.0, β 88.4, γ 90.0
Sr 0.452 0.245 0.645
Sr 0.945 0.932 0.646
Sr 0.352 0.259 0.134
Sr 0.856 0.944 0.133
Mn 0.954 0.493 0.634
Mn 0.422 0.691 0.636
Mn 0.831 0.501 0.141
Mn 0.345 0.699 0.142
Ag 0.525 0.045 0.824
Ag 0.029 0.148 0.956
Ag 0.665 0.420 0.961
Ag 0.186 0.772 0.819
Ag 0.319 0.121 0.294
Ag 0.839 0.193 0.429
Ag 0.272 0.393 0.454
Ag 0.048 0.795 0.322
I 0.431 0.918 0.757
I 0.951 0.118 0.723
I 0.037 0.512 0.874
I 0.457 0.069 0.588
I 0.934 0.345 0.709
I 0.450 0.448 0.561
I 0.309 0.364 0.867
I 0.965 0.262 0.531
I 0.444 0.541 0.708
I 0.949 0.647 0.563
I 0.539 0.678 0.903
I 0.532 0.197 0.871
I 0.931 0.733 0.715
I 0.447 0.843 0.571
I 0.007 0.993 0.911
I 0.805 0.826 0.912
I 0.343 0.926 0.243
I 0.825 0.125 0.208
I 0.787 0.439 0.376
I 0.357 0.077 0.065
I 0.846 0.350 0.207
I 0.365 0.458 0.062
I 0.795 0.031 0.471
I 0.872 0.273 0.024
I 0.334 0.545 0.215
I 0.867 0.651 0.069
I 0.664 0.599 0.389
I 0.351 0.243 0.355
I 0.846 0.743 0.215
I 0.364 0.847 0.067
I 0.076 0.983 0.370
I 0.532 0.760 0.402
Sr has 7 or 8 I at 3.28–3.88 Å; Mn has 6 I at 2.78–3.10 Å; Ag has 4 to 6 I at 2.77–3.53 Å (uncounted ones from 3.61); I–I contacts of 2.82–3.17 Å.
By those neighbours, the Sr polyhedra share corners, edges and faces with one another and form chains; the Mn polyhedra share edges with one another and form chains; the Ag polyhedra share corners and edges with one another and form chains. All the bonds between cations and anions together form isolated groups and a three-dimensional network.

A calculation below may use another cell or other axes, or relax the structure again.

## Magnetism of SrMnAg2I8, polymorph F3

These runs look for the magnetic ground state. They fix a Hubbard U, try several fillings of the open shells, and go on to compare spin orders where there are any to compare.

Starting structure, polymorph F3 (state F3-1), as r²SCAN+rVV10 relaxed it
atoms  volume (Å³ an atom)
48     35.880

Our DFT code, linear response in r²SCAN+U, polymorph F3, in a first state, with U in = Mn 4.0 eV, cell repeated 2×1×1
Crystal: 96 atoms, lattice volume = 3444.500 Å³
Mn (atom 0 and its equivalents): n₀ = 5.2062, χ₀ = -0.0623 eV⁻¹, χ = -0.0538 eV⁻¹, U = 2.518 eV
Mn (atom 1 and its equivalents): n₀ = 5.2063, χ₀ = -0.0625 eV⁻¹, χ = -0.0540 eV⁻¹, U = 2.529 eV
Mn (atom 2 and its equivalents): n₀ = 5.2075, χ₀ = -0.0629 eV⁻¹, χ = -0.0542 eV⁻¹, U = 2.542 eV
Mn (atom 3 and its equivalents): n₀ = 5.2069, χ₀ = -0.0625 eV⁻¹, χ = -0.0540 eV⁻¹, U = 2.525 eV

Our DFT code, linear response in r²SCAN+U, polymorph F3, in the lowest state of the search below, with U in = Mn 2.53 eV, cell repeated 2×1×1
Crystal: 96 atoms, lattice volume = 3444.500 Å³
Mn (atom 0 and its equivalents): n₀ = 5.2445, χ₀ = -0.0791 eV⁻¹, χ = -0.0651 eV⁻¹, U = 2.717 eV
Mn (atom 1 and its equivalents): n₀ = 5.2445, χ₀ = -0.0794 eV⁻¹, χ = -0.0652 eV⁻¹, U = 2.728 eV
Mn (atom 2 and its equivalents): n₀ = 5.2459, χ₀ = -0.0798 eV⁻¹, χ = -0.0655 eV⁻¹, U = 2.741 eV
Mn (atom 3 and its equivalents): n₀ = 5.2453, χ₀ = -0.0794 eV⁻¹, χ = -0.0653 eV⁻¹, U = 2.723 eV

U by element, polymorph F3. The U used comes from the state before the last search, as the mean over that element's sites, and the last column is how far it moves when recalculated in that search's lowest state
element  U used (eV)  from             change (eV)
Mn       2.53         linear response  0.2

Occupation-matrix control in r²SCAN+U, polymorph F3, Mn with 3 electrons: 12 of 12 starts converged, and the lowest 10 end within 1 meV an ion of each other
above lowest (eV an ion)  gap (eV)  moments (μB)
0.0000                    0.89      Mn |m| 4.61 to 4.63

Our DFT code, U-ramping in r²SCAN+U, polymorph F3 (some columns)
ramp step   1: up U = 0.0000 eV  F+E_penalty+E_count = -331601.37304959 eV  (n_scf = 27, accepted)
ramp step   2: up U = 0.2500 eV  F+E_penalty+E_count = -331601.21745666 eV  (n_scf = 11, accepted)
ramp step   3: up U = 0.5000 eV  F+E_penalty+E_count = -331601.06566785 eV  (n_scf = 11, accepted)
ramp step   4: up U = 1.0000 eV  F+E_penalty+E_count = -331600.77321932 eV  (n_scf = 12, accepted)
ramp step   5: up U = 1.5000 eV  F+E_penalty+E_count = -331600.49514638 eV  (n_scf = 12, accepted)
ramp step   6: up U = 2.2500 eV  F+E_penalty+E_count = -331600.10378928 eV  (n_scf = 12, accepted)
ramp step   7: up U = 2.5300 eV  F+E_penalty+E_count = -331599.96528194 eV  (n_scf = 11, accepted)

The routes to the ground state at that U, polymorph F3. Each is named for its start, which the run is free to leave. The fillings tried have the nominal charge's count of electrons, or one within an electron of it. Where none of them beat the state that the search began with, an element's lowest filling is that state's
route                          E (eV)         gap (eV)  moments (μB)
lowest of all                  -331599.96528  0.888     Mn +4.62,+4.61,+4.61,+4.63
each element's lowest filling  -331599.96528  0.888     Mn +4.62,+4.61,+4.61,+4.63
Our code's search              -331599.96528  0.887     Mn +4.62,+4.61,+4.61,+4.63
U-ramping                      -331599.96528  0.888     Mn +4.62,+4.61,+4.61,+4.63

The state that goes on, after relaxation of the cell and atoms in r²SCAN+U+D4, polymorph F3
state      atoms  volume (Å³ an atom)  space group  E (eV)         gap (eV)  moments (μB)
filling 1  48     36.575               P1           -331605.92617  0.915     Mn +4.64,+4.63,+4.63,+4.65

The primitive cell to which the supercells and wavevectors below refer, and its spins, polymorph F3
a =   4.4672  -0.0008   0.0049  (Å; length 4.467)
b =   0.0082  17.6893  -0.1100  (Å; length 17.690)
c =   0.6444   4.3818  22.1901  (Å; length 22.628)
element  fractional position   moment (μB)
Mn       0.9566 0.4935 0.6346  +4.64
Mn       0.4284 0.6924 0.6364  +4.63
Mn       0.8323 0.4998 0.1412  +4.63
Mn       0.3450 0.6983 0.1423  +4.65

Collinear spin orders in r²SCAN+U, polymorph F3: the lowest 14 of 30, each against parallel spins in its own supercell (rows of the matrix on the primitive cell)
supercell    spins     above parallel (meV a primitive cell)  gap (eV)
100/010/001  uudd      -0.149                                 0.92
100/010/002  uuuudddd  -0.050                                 0.92
100/010/002  uudddduu  -0.045                                 0.92
101/010/002  uududdud  0.830                                  0.93
101/010/002  uuuddddu  0.846                                  0.93
101/010/002  uuuudddd  1.277                                  0.93
101/010/002  uudddduu  1.319                                  0.93
110/020/001  uudddduu  1.385                                  0.93
110/020/001  uuuudddd  1.461                                  0.93
110/020/001  uuduudud  2.287                                  0.92
110/020/001  udduduud  2.419                                  0.93
101/010/002  ududdudu  2.442                                  0.93
101/010/002  udduduud  2.467                                  0.93
110/020/001  ududdudu  2.507                                  0.93

The order that is called the lowest from here on, polymorph F3
uudd in 100/010/001

Heisenberg fit, E = −Σ J s·s′ over pairs of unit spins within 13.5 Å, polymorph F3: 30 orders, rms energy 5.316 meV, rms miss of an order that is left out 0.333 meV
pair   distance (Å)  pairs a cell  J (meV)         error (meV)
Mn–Mn  4.11–4.24     4             1.283           0.102
Mn–Mn  4.47–4.47     4             -0.460          0.031
Mn–Mn  7.46–7.62     3             not determined
Mn–Mn  7.68–7.68     1             not determined
Mn–Mn  8.93–8.93     4             not determined
Mn–Mn  11.13–11.18   3             not determined
Mn–Mn  11.46–11.65   7             -0.019          0.019
Mn–Mn  11.70–11.83   4             not determined
Mn–Mn  12.24–12.40   7             -0.008          0.014
Mn–Mn  12.51–12.66   2             not determined
Mn–Mn  12.84–12.90   2             not determined
Mn–Mn  13.08–13.17   2             not determined
Mn–Mn  13.37–13.40   5             not determined

Our DFT code, HSE06, polymorph F3, the lowest order, run in supercell 100/010/002
Crystal: 96 atoms, lattice volume = 3511.203 Å³
Magnetization: 0.0000 μB (796.0000 up, 796.0000 down)
Absolute magnetization: 40.2274 μB (∫|ρ↑−ρ↓|, with the PAW one-centre terms)
E sigma→0 (E₀):  -662257.504678 eV

Our DFT code, HSE06, polymorph F3, a rival (uuuudddd in 100/010/002), run in supercell 100/010/002
Crystal: 96 atoms, lattice volume = 3511.203 Å³
Magnetization: 0.0000 μB (796.0000 up, 796.0000 down)
Absolute magnetization: 40.2355 μB (∫|ρ↑−ρ↓|, with the PAW one-centre terms)
E sigma→0 (E₀):  -662257.504583 eV

That rival above the lowest order, polymorph F3. It is the closest among the orders that fit one supercell with the lowest, kept their moments before the hybrid and differ from it in the fitted pairs' alignments. The hybrid's difference is rounded to a hundredth of a meV
functional  meV a primitive cell
r²SCAN+U    0.099
HSE06       0.050

Classical Monte Carlo on the fitted couplings, without anisotropy, polymorph F3. Those that aren't determined keep the damped fit's own values. The order parameter m is the root of the spins' share in their strongest wavevector, and the other columns are the largest cell's. χ is from the net moment's mean square with nothing subtracted, so in a cell with a net moment it grows with the cell
T (K)  m, 384 spins  m, 1152 spins  m, 3744 spins  C (k_B a spin)  χ (μB/T a spin)  net moment / saturation  wavevector
0.319  0.646         0.499          0.508          0.87            13.7             0.014                    0 0.167 0.5
0.423  0.493         0.491          0.487          0.89            18.3             0.019                    0 0.333 0.5
0.562  0.532         0.486          0.363          1.10            16.1             0.021                    0 0.167 0.5
0.746  0.437         0.357          0.264          0.83            18.8             0.026                    0 0 0.5
0.99   0.466         0.297          0.193          1.04            20.3             0.031                    0 0.167 0.5

Peaks in that Monte Carlo, polymorph F3
spins  peak of m's variance (K)  maximum of smoothed C (K)  its height (k_B a spin)
384    0.57                      0.647                      1.01
1152   0.81                      1.14                       1.04
3744   0.4                       0.603                      1.07
peak of m's variance for 8 sets of couplings drawn from the fit's errors, each cooled through half as many temperatures, 384 spins (K): 0.66, 0.38, 0.63, 0.83, 0.46, 0.39, 0.82, 0.46
their standard deviation (K): 0.18
m at the lowest temperature (0.319 K), from the smallest cell to the largest: 0.646, 0.499, 0.508
the largest cell's strongest wavevector at the 4 temperatures below the peak: 0 0.167 0.5 at 3; 0 0.333 0.5 at 1
its highest m there: 0.541, too low to establish an order with one wavevector

The lowest order after its own relaxation in r²SCAN+U+D4, polymorph F3
state         atoms  volume (Å³ an atom)  space group  E (eV)         gap (eV)  moments (μB)
lowest order  48     36.575               P1           -331605.92627  0.919     Mn +4.64,+4.63,-4.63,-4.65



Our DFT code, the lowest of the runs with spin–orbit coupling, polymorph F3. Fully relativistic potentials give this energy a zero of its own
Magnetization: |M| = 0.0006 μB,  M = (+0.0005, -0.0003, +0.0000) μB
E sigma→0 (E₀):  -331132.374741 eV
--- Hubbard shell moments (per corrected site; Tr N in electrons; μ in μ_B) ---
  shell 0 (Mn): Tr N=5.2360  μ_S=(+0.8974, +2.2419, +4.0856)  μ_L=(+0.0042, +0.0094, +0.0159)  μ=(+0.9016, +2.2513, +4.1015)
  shell 1 (Mn): Tr N=5.2357  μ_S=(+0.8973, +2.2414, +4.0848)  μ_L=(+0.0038, +0.0092, +0.0162)  μ=(+0.9011, +2.2507, +4.1011)
  shell 2 (Mn): Tr N=5.2372  μ_S=(-0.8968, -2.2405, -4.0832)  μ_L=(-0.0028, -0.0093, -0.0162)  μ=(-0.8997, -2.2498, -4.0994)
  shell 3 (Mn): Tr N=5.2365  μ_S=(-0.8973, -2.2417, -4.0852)  μ_L=(-0.0037, -0.0094, -0.0158)  μ=(-0.9010, -2.2510, -4.1010)

Our DFT code, high-frequency dielectric tensor by linear response in HSE06, polymorph F3, and the hybrid's share of exact exchange
  4.335   -0.139   -0.202
 -0.139    5.888    0.278
 -0.202    0.278    4.500
3 / trace = 3 / 14.723 = 0.204
Our DFT code warned that the k-mesh looks too coarse for this response.

On the structure relaxed in r2SCAN+EpsX+D4, polymorph F3 (48 atoms, P1, 36.233 Å³ an atom). The gaps are between the points of a coarse k-mesh, and so are upper limits
method and order                E (eV)         gap (eV)  net moment (μB)  moments (μB)
r2SCAN+EpsX+D4, lowest order    -331606.92016  2.248     0.0              Mn +4.63,+4.63,-4.62,-4.64
r2SCAN+EpsX+D4, parallel spins  -331606.92006  2.242     20.0             Mn +4.63,+4.63,+4.62,+4.64
HSE06+D4, lowest order          -331144.36087  1.68      0.0              Mn +4.60,+4.60,-4.59,-4.61

The lowest order's own cell after that relaxation, and its moments over 0.3 μB, polymorph F3
a =   4.4438  -0.0009   0.0049  (Å; length 4.444)
b =   0.0077  17.6337  -0.0826  (Å; length 17.634)
c =   0.6411   4.4024  22.1745  (Å; length 22.616)
element  fractional position   moment (μB)
Mn       0.9528 0.4933 0.6341  +4.63
Mn       0.4269 0.6918 0.6367  +4.63
Mn       0.8321 0.5005 0.1413  -4.62
Mn       0.3455 0.6986 0.1421  -4.64

### Limits

An order is the lowest only among the collinear ones that were tried, and on the one state of the open shells that they started from. Any temperature is for classical spins with fitted couplings. For an open f shell that isn't half filled, those leave out the shell's large anisotropy, and the temperature is no prediction.

## Charges and bonding of SrMnAg2I8 in polymorph F3

Values are for ordering F3-1 (P1) alone. It stands for 100% of this polymorph's weight at 300 K, which includes any orderings that have no DFT of their own.

Bader's analysis divides space at the surfaces across which the electron density has no gradient, so that each nucleus has a basin. The basins were found in the density of all electrons, rebuilt from the projector-augmented waves, with the weights of Yu and Trinkle in critic2. The smooth valence density was then added up in them, since a grid can't resolve the cusps at the nuclei.

The cell has 48 atoms, and these vectors in Å, which fix the axes x, y and z and all fractional coordinates: a₁ = (4.4392, -0.0008, 0.0030); a₂ = (0.0082, 17.5959, -0.0754); a₃ = (0.6311, 4.4011, 22.0300). The density is that of r²SCAN+rVV10 in VASP at 600 eV, on a 5×2×1 mesh of k-points, and is tabulated on a grid of 80×300×384 points. A Hubbard U − J of 1.8 eV on the d shell of Mn is added, as calculated in VASP for this composition, chosen within the range tried to match HSE06's moment, and the structure is kept as it was relaxed, without a U and with the relaxation's own spins. The spins are in the lowest collinear order that was found for a cell of 48 atoms, with opposed sublattices.

```
       N       E                     dE             d eps       ncg     rms          rms(c)
DAV:   1     0.679691189441E+04    0.67969E+04   -0.22618E+05  7770   0.175E+03
DAV:   2     0.221005150157E+03   -0.65759E+04   -0.63231E+04 10650   0.843E+02
DAV:   3    -0.102722690090E+04   -0.12482E+04   -0.11824E+04 13545   0.384E+02
DAV:   4    -0.122158268603E+04   -0.19436E+03   -0.17803E+03 12930   0.127E+02
DAV:   5    -0.126430031468E+04   -0.42718E+02   -0.39036E+02 13560   0.614E+01
DAV:   6    -0.127566698880E+04   -0.11367E+02   -0.10906E+02 13140   0.239E+01    0.583E+01
DAV:   7    -0.110128887785E+04    0.17438E+03   -0.44070E+02 11805   0.111E+02    0.434E+01
DAV:   8    -0.109984676624E+04    0.14421E+01   -0.12351E+02 12900   0.111E+02    0.331E+01
DAV:   9    -0.110230923375E+04   -0.24625E+01   -0.13441E+01 12480   0.173E+01    0.266E+01
DAV:  10    -0.110505285248E+04   -0.27436E+01   -0.53365E+00 12270   0.355E+01    0.161E+01
DAV:  11    -0.110489968902E+04    0.15316E+00   -0.87569E+00 12360   0.467E+01    0.958E+00
DAV:  12    -0.110541287564E+04   -0.51319E+00   -0.32356E+00 12015   0.130E+01    0.686E+00
DAV:  13    -0.110546200485E+04   -0.49129E-01   -0.39479E-01 13605   0.280E+00    0.661E+00
DAV:  14    -0.110549200176E+04   -0.29997E-01   -0.21762E-02 12345   0.125E+00    0.620E+00
DAV:  15    -0.110561723619E+04   -0.12523E+00   -0.44888E-01 11550   0.757E+00    0.254E+00
DAV:  16    -0.110559582145E+04    0.21415E-01   -0.18469E-01 12420   0.504E+00    0.228E+00
DAV:  17    -0.110556994403E+04    0.25877E-01   -0.81205E-02 12375   0.265E+00    0.173E+00
DAV:  18    -0.110556809237E+04    0.18517E-02   -0.25528E-02 13260   0.934E-01    0.124E+00
DAV:  19    -0.110555807667E+04    0.10016E-01   -0.19906E-02 11970   0.236E+00    0.751E-01
DAV:  20    -0.110555617228E+04    0.19044E-02   -0.41675E-02 12465   0.179E+00    0.353E-01
DAV:  21    -0.110555592636E+04    0.24593E-03   -0.71321E-03 11790   0.311E-01    0.362E-01
DAV:  22    -0.110555555059E+04    0.37576E-03   -0.14225E-03 12795   0.241E-01    0.339E-01
DAV:  23    -0.110555540283E+04    0.14777E-03   -0.14101E-03 12045   0.468E-01    0.204E-01
DAV:  24    -0.110555530435E+04    0.98481E-04   -0.97460E-04 11550   0.134E-01    0.116E-01
DAV:  25    -0.110555532221E+04   -0.17858E-04   -0.58041E-05  6285   0.104E-01    0.921E-02
DAV:  26    -0.110555533863E+04   -0.16427E-04   -0.34626E-04 11520   0.163E-01    0.310E-02
DAV:  27    -0.110555532770E+04    0.10932E-04   -0.10693E-04  8700   0.467E-02
   1 F= -.11055553E+04 E0= -.11055553E+04  d E =-.176228E-15  mag=    -0.0000
```

This is critic2's table, with the atoms in order of atomic number. Volumes are in bohr³, each of 0.14818 Å³. The last column has the valence electrons in each basin, and the columns cp, ncp and mult, which label the sites, aren't used. Nor are Pop and Lap, the sums of the whole density and its Laplacian, which the cusps spoil.

```
* Integrated atomic properties
# Integrable properties 1 to 4
# Id   cp   ncp   Name  Z   mult     Volume            Pop             Lap          electrons
  1    1    1      Mn   25  --   9.34550101E+01  2.30986578E+01 -3.15106233E-01  1.37873525E+01
  2    2    2      Mn   25  --   9.36511707E+01  2.31057299E+01 -1.49858812E+00  1.37892216E+01
  3    3    3      Mn   25  --   9.34421673E+01  2.29545083E+01 -1.74991171E-01  1.37905095E+01
  4    4    4      Mn   25  --   9.33001162E+01  2.28341895E+01 -2.42111888E-02  1.37874918E+01
  5    5    5      Sr   38  --   1.38744292E+02  3.50300863E+01 -1.00796398E-01  8.45833728E+00
  6    6    6      Sr   38  --   1.36567346E+02  3.50286784E+01  2.90480794E-01  8.46177411E+00
  7    7    7      Sr   38  --   1.37277063E+02  3.49883888E+01 -2.84497861E-01  8.46115211E+00
  8    8    8      Sr   38  --   1.38655740E+02  3.53545546E+01 -4.64974466E-01  8.46172816E+00
  9    9    9      Ag   47  --   1.46898405E+02  4.50647619E+01  1.72633558E-03  1.85914768E+01
  10   10   10     Ag   47  --   1.49976689E+02  4.53418633E+01  6.58100721E-02  1.86006902E+01
  11   11   11     Ag   47  --   1.53391708E+02  4.93087971E+01  1.10182052E-01  1.86399055E+01
  12   12   12     Ag   47  --   1.52908675E+02  4.53769926E+01  1.73378563E-01  1.86415212E+01
  13   13   13     Ag   47  --   1.62722264E+02  4.51809748E+01 -9.11840783E-02  1.86666302E+01
  14   14   14     Ag   47  --   1.61023915E+02  5.33706914E+01  1.22014656E+00  1.86724504E+01
  15   15   15     Ag   47  --   1.58400606E+02  4.60664297E+01  5.66491255E-02  1.86276682E+01
  16   16   16     Ag   47  --   1.58824079E+02  4.50104224E+01 -9.86004086E-01  1.86280877E+01
  17   17   17     I    53  --   2.81159330E+02  5.18192916E+01  1.03555304E+00  7.58505925E+00
  18   18   18     I    53  --   3.05054983E+02  5.22513764E+01 -2.04094556E-01  7.66651210E+00
  19   19   19     I    53  --   2.95484022E+02  5.14419735E+01  1.80790828E-01  7.13366499E+00
  20   20   20     I    53  --   2.91512532E+02  5.18678152E+01 -1.43206944E-01  7.58443961E+00
  21   21   21     I    53  --   3.20493562E+02  5.19302431E+01  2.69206568E-01  7.69039048E+00
  22   22   22     I    53  --   2.94178011E+02  5.19075452E+01  5.06619847E-02  7.59792550E+00
  23   23   23     I    53  --   2.66693494E+02  5.47750175E+01  1.81763081E-01  6.98022887E+00
  24   24   24     I    53  --   2.85952222E+02  5.32034234E+01 -5.94646440E-01  7.58517652E+00
  25   25   25     I    53  --   3.00710808E+02  5.20023897E+01  1.04996513E-01  7.60192137E+00
  26   26   26     I    53  --   3.12834093E+02  8.48025726E+01 -3.03915445E+00  7.59986436E+00
  27   27   27     I    53  --   2.95882535E+02  5.15952382E+01  1.50697907E-01  7.13943930E+00
  28   28   28     I    53  --   2.79176866E+02  5.15633134E+01 -7.65902232E-01  7.25143640E+00
  29   29   29     I    53  --   2.91267762E+02  5.20241591E+01  8.00919439E-01  7.59528144E+00
  30   30   30     I    53  --   3.34221255E+02  5.68586552E+01  1.63808741E+00  7.68669581E+00
  31   31   31     I    53  --   2.83615262E+02  5.22502676E+01 -7.39410194E-01  7.26132761E+00
  32   32   32     I    53  --   2.63931713E+02  5.14013264E+01  3.44965246E-01  6.97608500E+00
  33   33   33     I    53  --   2.87142247E+02  5.21551045E+01  2.23990253E-01  7.59858728E+00
  34   34   34     I    53  --   2.85520818E+02  5.22886191E+01  5.75332565E-01  7.59549645E+00
  35   35   35     I    53  --   2.86485357E+02  5.27283713E+01 -2.92173808E-01  7.16928163E+00
  36   36   36     I    53  --   3.11475467E+02  5.24029194E+01  8.47676705E-01  7.67849323E+00
  37   37   37     I    53  --   3.15101986E+02  5.20747690E+01 -5.71791881E-01  7.68197011E+00
  38   38   38     I    53  --   2.90334630E+02  5.24151992E+01  2.22556785E-02  7.59280758E+00
  39   39   39     I    53  --   2.69929576E+02  5.14201041E+01 -1.78966006E+00  7.00669261E+00
  40   40   40     I    53  --   2.82200807E+02  5.30359881E+01  8.36184758E-01  7.59211449E+00
  41   41   41     I    53  --   3.12043893E+02  5.17731627E+01  3.41669283E-01  7.60027567E+00
  42   42   42     I    53  --   2.99255975E+02  5.20429601E+01 -8.83542443E-02  7.60075809E+00
  43   43   43     I    53  --   3.20666815E+02  5.12338783E+01  1.61965185E+00  6.97401865E+00
  44   44   44     I    53  --   2.83989483E+02  5.20590163E+01 -2.13933982E-01  7.34362417E+00
  45   45   45     I    53  --   2.89632731E+02  5.18744461E+01 -4.61457937E-01  7.59425106E+00
  46   46   46     I    53  --   3.18584523E+02  5.26658027E+01 -2.32717986E-01  7.69070123E+00
  47   47   47     I    53  --   2.92175687E+02  5.86070177E+01  9.21510683E-01  7.08813626E+00
  48   48   48     I    53  --   3.06378674E+02  5.18004417E+01  1.01257101E+00  7.19134534E+00
------------------------------------------------------------------------------------------------
  Sum                            1.16223264E+04  2.31938814E+03 -2.28230768E-11  4.76000000E+02
```

critic2 took 27.4 s, reading the grids included, with 16 threads (Intel(R) Xeon(R) Processor).

The basins hold 476.000 of the cell's 476 valence electrons, and fill 1722.25 of its 1722.25 Å³. An atom's charge is the valence count that the calculation gives it, less the electrons N in its basin. Its radius is that of a sphere of the basin's volume.

The moments are sums of VASP's spin density in soft-edged spheres round the atoms, as large as can be without overlapping (radii Mn 1.26 Å). They miss the spin between the spheres, so they can lie below VASP's projected moments.

| Site | Atoms | Fractional position | Valence | N | Charge (e) | Volume (Å³) | Radius (Å) | Moment in a sphere (μB) |
| --- | --- | --- | --- | --- | --- | --- | --- | --- |
| Sr1 | 1 | 0.452 0.245 0.645 | 10 | 8.458 | +1.542 | 20.56 | 1.70 | 0.00 |
| Sr2 | 1 | 0.945 0.932 0.646 | 10 | 8.462 | +1.538 | 20.24 | 1.69 | 0.00 |
| Sr3 | 1 | 0.352 0.259 0.134 | 10 | 8.461 | +1.539 | 20.34 | 1.69 | 0.00 |
| Sr4 | 1 | 0.856 0.944 0.133 | 10 | 8.462 | +1.538 | 20.55 | 1.70 | 0.00 |
| Mn1 | 1 | 0.954 0.493 0.634 | 15 | 13.787 | +1.213 | 13.85 | 1.49 | +4.60 |
| Mn2 | 1 | 0.422 0.691 0.636 | 15 | 13.789 | +1.211 | 13.88 | 1.49 | +4.60 |
| Mn3 | 1 | 0.831 0.501 0.141 | 15 | 13.790 | +1.210 | 13.85 | 1.49 | -4.60 |
| Mn4 | 1 | 0.345 0.699 0.142 | 15 | 13.787 | +1.213 | 13.83 | 1.49 | -4.60 |
| Ag1 | 1 | 0.525 0.045 0.824 | 19 | 18.591 | +0.409 | 21.77 | 1.73 | 0.00 |
| Ag2 | 1 | 0.029 0.148 0.956 | 19 | 18.601 | +0.399 | 22.22 | 1.74 | 0.00 |
| Ag3 | 1 | 0.665 0.420 0.961 | 19 | 18.640 | +0.360 | 22.73 | 1.76 | 0.00 |
| Ag4 | 1 | 0.186 0.772 0.819 | 19 | 18.642 | +0.358 | 22.66 | 1.76 | 0.00 |
| Ag5 | 1 | 0.319 0.121 0.294 | 19 | 18.667 | +0.333 | 24.11 | 1.79 | 0.00 |
| Ag6 | 1 | 0.839 0.193 0.429 | 19 | 18.672 | +0.328 | 23.86 | 1.79 | 0.00 |
| Ag7 | 1 | 0.272 0.393 0.454 | 19 | 18.628 | +0.372 | 23.47 | 1.78 | 0.00 |
| Ag8 | 1 | 0.048 0.795 0.322 | 19 | 18.628 | +0.372 | 23.54 | 1.78 | 0.00 |
| I1 | 1 | 0.431 0.918 0.757 | 7 | 7.585 | -0.585 | 41.66 | 2.15 | 0.00 |
| I2 | 1 | 0.951 0.118 0.723 | 7 | 7.667 | -0.667 | 45.20 | 2.21 | 0.00 |
| I3 | 1 | 0.037 0.512 0.874 | 7 | 7.134 | -0.134 | 43.79 | 2.19 | 0.00 |
| I4 | 1 | 0.457 0.069 0.588 | 7 | 7.584 | -0.584 | 43.20 | 2.18 | 0.00 |
| I5 | 1 | 0.934 0.345 0.709 | 7 | 7.690 | -0.690 | 47.49 | 2.25 | +0.02 |
| I6 | 1 | 0.450 0.448 0.561 | 7 | 7.598 | -0.598 | 43.59 | 2.18 | +0.03 |
| I7 | 1 | 0.309 0.364 0.867 | 7 | 6.980 | +0.020 | 39.52 | 2.11 | 0.00 |
| I8 | 1 | 0.965 0.262 0.531 | 7 | 7.585 | -0.585 | 42.37 | 2.16 | 0.00 |
| I9 | 1 | 0.444 0.541 0.708 | 7 | 7.602 | -0.602 | 44.56 | 2.20 | +0.05 |
| I10 | 1 | 0.949 0.647 0.563 | 7 | 7.600 | -0.600 | 46.36 | 2.23 | +0.05 |
| I11 | 1 | 0.539 0.678 0.903 | 7 | 7.139 | -0.139 | 43.85 | 2.19 | 0.00 |
| I12 | 1 | 0.532 0.197 0.871 | 7 | 7.251 | -0.251 | 41.37 | 2.15 | 0.00 |
| I13 | 1 | 0.931 0.733 0.715 | 7 | 7.595 | -0.595 | 43.16 | 2.18 | +0.03 |
| I14 | 1 | 0.447 0.843 0.571 | 7 | 7.687 | -0.687 | 49.53 | 2.28 | +0.01 |
| I15 | 1 | 0.007 0.993 0.911 | 7 | 7.261 | -0.261 | 42.03 | 2.16 | 0.00 |
| I16 | 1 | 0.805 0.826 0.912 | 7 | 6.976 | +0.024 | 39.11 | 2.11 | 0.00 |
| I17 | 1 | 0.343 0.926 0.243 | 7 | 7.599 | -0.599 | 42.55 | 2.17 | 0.00 |
| I18 | 1 | 0.825 0.125 0.208 | 7 | 7.596 | -0.596 | 42.31 | 2.16 | 0.00 |
| I19 | 1 | 0.787 0.439 0.376 | 7 | 7.169 | -0.169 | 42.45 | 2.16 | 0.00 |
| I20 | 1 | 0.357 0.077 0.065 | 7 | 7.678 | -0.678 | 46.16 | 2.23 | 0.00 |
| I21 | 1 | 0.846 0.350 0.207 | 7 | 7.682 | -0.682 | 46.69 | 2.23 | -0.01 |
| I22 | 1 | 0.365 0.458 0.062 | 7 | 7.593 | -0.593 | 43.02 | 2.17 | -0.03 |
| I23 | 1 | 0.795 0.031 0.471 | 7 | 7.007 | -0.007 | 40.00 | 2.12 | 0.00 |
| I24 | 1 | 0.872 0.273 0.024 | 7 | 7.592 | -0.592 | 41.82 | 2.15 | 0.00 |
| I25 | 1 | 0.334 0.545 0.215 | 7 | 7.600 | -0.600 | 46.24 | 2.23 | -0.05 |
| I26 | 1 | 0.867 0.651 0.069 | 7 | 7.601 | -0.601 | 44.35 | 2.20 | -0.05 |
| I27 | 1 | 0.664 0.599 0.389 | 7 | 6.974 | +0.026 | 47.52 | 2.25 | 0.00 |
| I28 | 1 | 0.351 0.243 0.355 | 7 | 7.344 | -0.344 | 42.08 | 2.16 | 0.00 |
| I29 | 1 | 0.846 0.743 0.215 | 7 | 7.594 | -0.594 | 42.92 | 2.17 | -0.03 |
| I30 | 1 | 0.364 0.847 0.067 | 7 | 7.691 | -0.691 | 47.21 | 2.24 | -0.02 |
| I31 | 1 | 0.076 0.983 0.370 | 7 | 7.088 | -0.088 | 43.30 | 2.18 | 0.00 |
| I32 | 1 | 0.532 0.760 0.402 | 7 | 7.191 | -0.191 | 45.40 | 2.21 | 0.00 |

For an error bar the charges were found again in r²SCAN+U with lighter settings: 500 eV, a 2×1×1 mesh, a grid of 64×250×320 points and no rVV10.

```
* Integrated atomic properties
# Integrable properties 1 to 4
# Id   cp   ncp   Name  Z   mult     Volume            Pop             Lap          electrons
  1    1    1      Mn   25  --   9.27900009E+01  2.61064814E+01 -2.48205659E-01  1.37715526E+01
  2    2    2      Mn   25  --   9.30719010E+01  2.31180030E+01 -1.97679079E-01  1.37746633E+01
  3    3    3      Mn   25  --   9.28629547E+01  2.36093155E+01 -8.55875711E-02  1.37757376E+01
  4    4    4      Mn   25  --   9.26370930E+01  2.28032246E+01  5.27584873E-02  1.37714783E+01
  5    5    5      Sr   38  --   1.38640100E+02  3.50974754E+01  2.46503963E-01  8.45275450E+00
  6    6    6      Sr   38  --   1.36498191E+02  3.51510025E+01  6.71202675E-01  8.45611039E+00
  7    7    7      Sr   38  --   1.37235472E+02  3.48880979E+01  2.74284095E-01  8.45552332E+00
  8    8    8      Sr   38  --   1.38526811E+02  3.50572213E+01 -4.91536172E-03  8.45580188E+00
  9    9    9      Ag   47  --   1.46586898E+02  4.47251290E+01 -5.22062183E-01  1.85809854E+01
  10   10   10     Ag   47  --   1.49766247E+02  5.13217089E+01  6.03173494E-01  1.85907342E+01
  11   11   11     Ag   47  --   1.53507750E+02  4.49102553E+01 -1.47122342E-01  1.86373025E+01
  12   12   12     Ag   47  --   1.53024777E+02  6.85806052E+01  1.07865217E+00  1.86387872E+01
  13   13   13     Ag   47  --   1.62955323E+02  4.49908779E+01 -4.70754647E-02  1.86610018E+01
  14   14   14     Ag   47  --   1.60587552E+02  4.48743731E+01  4.34689061E-01  1.86578953E+01
  15   15   15     Ag   47  --   1.57976818E+02  4.48682985E+01  2.50645836E-01  1.86151912E+01
  16   16   16     Ag   47  --   1.58339575E+02  4.59754051E+01  1.89276959E-01  1.86152735E+01
  17   17   17     I    53  --   2.81020681E+02  5.11157716E+01 -4.09811930E-01  7.58595281E+00
  18   18   18     I    53  --   3.05270584E+02  5.15226980E+01  1.65793918E+00  7.67279959E+00
  19   19   19     I    53  --   2.95678834E+02  5.15327569E+01 -4.15843304E-01  7.14023447E+00
  20   20   20     I    53  --   2.91521466E+02  5.28589852E+01  5.84944790E-01  7.58531196E+00
  21   21   21     I    53  --   3.20553266E+02  5.24517693E+01  2.09003017E-01  7.69144624E+00
  22   22   22     I    53  --   2.94457203E+02  5.25057292E+01  4.40983583E-01  7.60575286E+00
  23   23   23     I    53  --   2.66427022E+02  5.14613123E+01 -2.07964249E-01  6.97272071E+00
  24   24   24     I    53  --   2.85761299E+02  5.19151982E+01 -2.74300073E-01  7.58816671E+00
  25   25   25     I    53  --   3.00976053E+02  5.13883305E+01  4.05174020E-01  7.60826291E+00
  26   26   26     I    53  --   3.13272889E+02  5.24445037E+01  3.31694147E-01  7.60640760E+00
  27   27   27     I    53  --   2.96057783E+02  5.09465678E+01  5.68534616E-01  7.14569291E+00
  28   28   28     I    53  --   2.79534819E+02  5.14030169E+01 -1.37179283E+00  7.26562216E+00
  29   29   29     I    53  --   2.91457885E+02  5.18616122E+01 -9.34079877E-01  7.60343906E+00
  30   30   30     I    53  --   3.34246924E+02  5.12216961E+01 -1.30827053E+00  7.68823852E+00
  31   31   31     I    53  --   2.84003393E+02  5.06894475E+01  3.86288582E-01  7.27532199E+00
  32   32   32     I    53  --   2.63669105E+02  5.08424046E+01  1.86759179E-02  6.96854553E+00
  33   33   33     I    53  --   2.87046322E+02  5.17305582E+01  1.01496363E-01  7.59956336E+00
  34   34   34     I    53  --   2.85676926E+02  5.18046294E+01 -5.47673800E-01  7.60577314E+00
  35   35   35     I    53  --   2.86790686E+02  5.14247146E+01 -5.90348332E-01  7.18133913E+00
  36   36   36     I    53  --   3.11582930E+02  5.27456320E+01  1.79561004E-01  7.68132271E+00
  37   37   37     I    53  --   3.15218384E+02  5.19194696E+01  2.84237726E-01  7.68259788E+00
  38   38   38     I    53  --   2.90561855E+02  5.16359250E+01  2.02377949E-01  7.60119941E+00
  39   39   39     I    53  --   2.69995186E+02  5.18093696E+01 -3.67115189E-01  7.00764514E+00
  40   40   40     I    53  --   2.82065017E+02  5.26570932E+01 -1.45263706E+00  7.59288817E+00
  41   41   41     I    53  --   3.12481207E+02  5.15894909E+01 -5.59281095E-01  7.60655538E+00
  42   42   42     I    53  --   2.99495830E+02  5.14085344E+01  6.02747409E-03  7.60680153E+00
  43   43   43     I    53  --   3.20889993E+02  5.02944072E+01  1.14308509E+00  6.97593497E+00
  44   44   44     I    53  --   2.84327406E+02  5.11559298E+01  3.29063555E-01  7.35916159E+00
  45   45   45     I    53  --   2.89877973E+02  5.21522492E+01 -2.25851349E-01  7.60262065E+00
  46   46   46     I    53  --   3.18643476E+02  5.15703755E+01 -1.32838384E+00  7.69157614E+00
  47   47   47     I    53  --   2.92191830E+02  5.16051285E+01  6.34692275E-01  7.08741591E+00
  48   48   48     I    53  --   3.06564676E+02  5.19095733E+01 -3.89649090E-02  7.20289512E+00
------------------------------------------------------------------------------------------------
  Sum                            1.16223264E+04  2.27965235E+03 -3.45314055E-11  4.75999999E+02
```

critic2 took 11.3 s, reading the grids included, with 16 threads (Intel(R) Xeon(R) Processor).

The error bar is the size of the change in each element's mean. It covers the settings, but neither the functional nor the choice of how to divide space.

| Element | First run (e) | Lighter settings (e) | ± |
| --- | --- | --- | --- |
| Sr | +1.539 | +1.545 | 0.006 |
| Mn | +1.211 | +1.227 | 0.015 |
| Ag | +0.366 | +0.375 | 0.009 |
| I | -0.435 | -0.440 | 0.005 |

Hirshfeld's rule divides space otherwise. It shares the density at each point among the atoms in proportion to their free, neutral densities, and usually gives smaller charges. Here it was applied to the smooth valence density of the first run.

```
* Integrated atomic properties
# Integrable properties 1 to 4
# Id   cp   ncp   Name  Z   mult     Volume            Pop             Lap          electrons
  1    1    1      Mn   25  --   1.67855411E+02  2.41419515E+01  1.18361797E+00  1.47821756E+01
  2    2    2      Mn   25  --   1.67730711E+02  2.41462034E+01  1.17771355E+00  1.47809980E+01
  3    3    3      Mn   25  --   1.66876950E+02  2.39955408E+01  1.16529274E+00  1.47824298E+01
  4    4    4      Mn   25  --   1.67140242E+02  2.38770193E+01  1.17655332E+00  1.47817106E+01
  5    5    5      Sr   38  --   2.75132302E+02  3.63904993E+01  2.34433089E+00  9.76425471E+00
  6    6    6      Sr   38  --   2.67200989E+02  3.64022296E+01  2.37732859E+00  9.77907423E+00
  7    7    7      Sr   38  --   2.65934261E+02  3.63549917E+01  2.38069348E+00  9.77359784E+00
  8    8    8      Sr   38  --   2.75948992E+02  3.67160352E+01  2.34266519E+00  9.76811619E+00
  9    9    9      Ag   47  --   1.72682347E+02  4.53275443E+01 -1.22698094E-01  1.88330568E+01
  10   10   10     Ag   47  --   1.75446474E+02  4.55971339E+01 -1.47004361E-01  1.88343603E+01
  11   11   11     Ag   47  --   1.77152983E+02  4.95496256E+01 -2.53732268E-01  1.88558113E+01
  12   12   12     Ag   47  --   1.76549957E+02  4.56164601E+01 -2.60922595E-01  1.88559287E+01
  13   13   13     Ag   47  --   1.80998894E+02  4.53839186E+01 -3.04419985E-01  1.88468915E+01
  14   14   14     Ag   47  --   1.82886785E+02  5.35984992E+01 -2.86707479E-01  1.88750293E+01
  15   15   15     Ag   47  --   1.83730750E+02  4.63083395E+01 -1.97603203E-01  1.88466379E+01
  16   16   16     Ag   47  --   1.86359357E+02  4.52547653E+01 -1.99865684E-01  1.88490750E+01
  17   17   17     I    53  --   2.39796636E+02  5.13530985E+01 -5.05224825E-01  7.14513557E+00
  18   18   18     I    53  --   2.51485010E+02  5.17321954E+01 -7.44618708E-01  7.16868065E+00
  19   19   19     I    53  --   2.85888442E+02  5.13352931E+01  3.91230580E-02  7.03477010E+00
  20   20   20     I    53  --   2.47665827E+02  5.13616476E+01 -8.48138499E-01  7.09884561E+00
  21   21   21     I    53  --   2.69202672E+02  5.13607647E+01 -8.11661678E-01  7.14699580E+00
  22   22   22     I    53  --   2.51769943E+02  5.14028196E+01 -5.58332255E-01  7.11758532E+00
  23   23   23     I    53  --   2.63492373E+02  5.47718755E+01  5.99148073E-02  6.98211370E+00
  24   24   24     I    53  --   2.42773333E+02  5.27372962E+01 -4.94944460E-01  7.14498017E+00
  25   25   25     I    53  --   2.65651439E+02  5.14803805E+01 -5.88039688E-01  7.10415829E+00
  26   26   26     I    53  --   2.76180441E+02  8.42758773E+01 -6.11760245E-01  7.09717442E+00
  27   27   27     I    53  --   2.85785514E+02  5.14856914E+01  3.49312925E-02  7.03772469E+00
  28   28   28     I    53  --   2.58794844E+02  5.13686410E+01  7.47321365E-03  7.06955958E+00
  29   29   29     I    53  --   2.49225419E+02  5.15234328E+01 -5.47082279E-01  7.11929168E+00
  30   30   30     I    53  --   2.83158448E+02  5.62919266E+01 -8.02642839E-01  7.14572694E+00
  31   31   31     I    53  --   2.61313610E+02  5.20514973E+01 -2.67739582E-02  7.07450985E+00
  32   32   32     I    53  --   2.61102840E+02  5.13998415E+01  6.67469564E-02  6.97975837E+00
  33   33   33     I    53  --   2.45774017E+02  5.16870196E+01 -6.28750426E-01  7.15288035E+00
  34   34   34     I    53  --   2.39396970E+02  5.17834366E+01 -6.10076295E-01  7.11581040E+00
  35   35   35     I    53  --   2.76339213E+02  5.25774091E+01  9.05427843E-02  7.03026842E+00
  36   36   36     I    53  --   2.54703295E+02  5.18621874E+01 -7.85598080E-01  7.16056117E+00
  37   37   37     I    53  --   2.66842505E+02  5.15033725E+01 -8.04945646E-01  7.13728278E+00
  38   38   38     I    53  --   2.48676701E+02  5.19190931E+01 -5.38180489E-01  7.12124118E+00
  39   39   39     I    53  --   2.61548921E+02  5.13640365E+01 -2.16863286E-04  6.95902293E+00
  40   40   40     I    53  --   2.40293109E+02  5.25649839E+01 -5.20155514E-01  7.14728359E+00
  41   41   41     I    53  --   2.75207066E+02  5.12463723E+01 -5.97167974E-01  7.09746073E+00
  42   42   42     I    53  --   2.64291557E+02  5.15198301E+01 -5.87166863E-01  7.10221361E+00
  43   43   43     I    53  --   3.14154177E+02  5.12878068E+01  1.82817721E-02  7.02856771E+00
  44   44   44     I    53  --   2.60584548E+02  5.18432917E+01  1.86815184E-01  7.14880254E+00
  45   45   45     I    53  --   2.48388849E+02  5.13684008E+01 -5.55876136E-01  7.11321461E+00
  46   46   46     I    53  --   2.67495880E+02  5.20957554E+01 -8.16339529E-01  7.14662656E+00
  47   47   47     I    53  --   2.81194136E+02  5.85264060E+01  1.68648312E-02  7.01416080E+00
  48   48   48     I    53  --   2.94521225E+02  5.16456967E+01  8.77572715E-02  7.04844369E+00
------------------------------------------------------------------------------------------------
  Sum                            1.16223264E+04  2.31938814E+03 -6.36761180E-09  4.76000000E+02
```

critic2 took 35.0 s, reading the grids included, with 16 threads (Intel(R) Xeon(R) Processor).

| Element | Valence | Mean N | Hirshfeld charge (e) | Bader charge (e) |
| --- | --- | --- | --- | --- |
| Sr | 10 | 9.771 | +0.229 | +1.539 |
| Mn | 15 | 14.782 | +0.218 | +1.211 |
| Ag | 19 | 18.850 | +0.150 | +0.366 |
| I | 7 | 7.093 | -0.093 | -0.435 |

The nominal charges are oxidation states that were assumed with the composition, and not calculated, so they need not be this structure's. Against them the mean Bader charges are Sr +1.54 for +2 (77%), Mn +1.21 for +4 (30%), Ag +0.37 for +1 (37%) and I -0.44 for -1 (44%).

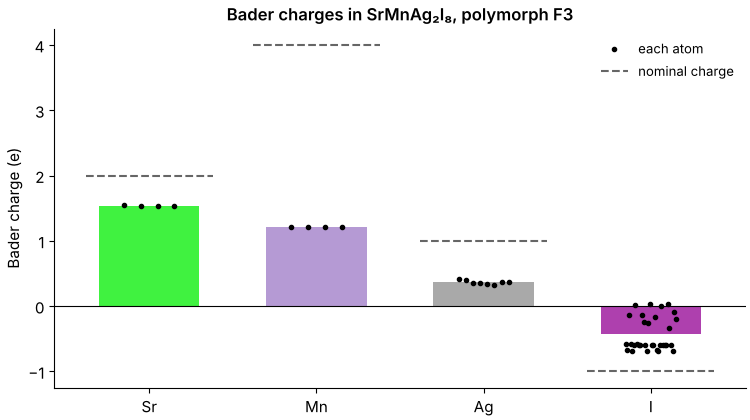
The Bader charge of each atom (dots) and each element's mean (bars), with the assumed nominal charges (dashed).

Neighbours are pairs with no third atom in the sphere that they span, and within 1.2 times either atom's nearest distance, with each distance scaled by the two covalent radii. A contact with under a fifth of the density of the densest one between the same elements is left out, as is one whose line dips twice. Along each pair's straight line the density of all electrons was interpolated, and its least value found. That lies close to the bond critical point of an unbent bond. It is low where closed shells touch, and higher where electrons are shared. Its place divides the distance into two radii.

| Pair | Distance (Å) | In the cell | Least density (e/Å³) | First radius (Å) | Second radius (Å) |
| --- | --- | --- | --- | --- | --- |
| I23–I31 | 2.822 | 1 | 0.424 | 1.38 | 1.44 |
| I3–I7 | 2.903 | 1 | 0.366 | 1.48 | 1.42 |
| I11–I16 | 2.911 | 1 | 0.360 | 1.48 | 1.43 |
| I19–I27 | 2.926 | 1 | 0.345 | 1.52 | 1.40 |
| I27–I32 | 2.954 | 1 | 0.327 | 1.42 | 1.54 |
| I15–I16 | 3.068 | 1 | 0.268 | 1.56 | 1.50 |
| I12–I7 | 3.076 | 1 | 0.264 | 1.57 | 1.51 |
| I23–I4 | 3.170 | 1 | 0.222 | 1.52 | 1.65 |
| Ag5–I28 | 2.767 | 1 | 0.345 | 1.30 | 1.47 |
| Ag3–I3 | 2.784 | 1 | 0.336 | 1.28 | 1.50 |
| Ag4–I11 | 2.786 | 1 | 0.335 | 1.28 | 1.50 |
| Ag6–I28 | 2.807 | 1 | 0.321 | 1.29 | 1.52 |
| Ag3–I22 | 2.808 | 1 | 0.311 | 1.32 | 1.49 |
| Ag4–I13 | 2.814 | 1 | 0.308 | 1.32 | 1.49 |
| Ag6–I28 | 2.816 | 1 | 0.315 | 1.30 | 1.52 |
| Ag6–I23 | 2.830 | 1 | 0.307 | 1.30 | 1.53 |
| Ag8–I32 | 2.831 | 1 | 0.307 | 1.30 | 1.53 |
| Ag7–I19 | 2.838 | 1 | 0.304 | 1.31 | 1.53 |
| Ag6–I8 | 2.862 | 1 | 0.281 | 1.32 | 1.55 |
| Ag7–I19 | 2.863 | 1 | 0.291 | 1.32 | 1.55 |
| Ag8–I32 | 2.864 | 1 | 0.290 | 1.32 | 1.55 |
| Ag4–I1 | 2.866 | 1 | 0.283 | 1.32 | 1.55 |
| Ag3–I24 | 2.871 | 1 | 0.280 | 1.32 | 1.55 |
| Ag5–I31 | 2.874 | 1 | 0.281 | 1.32 | 1.55 |
| Ag8–I29 | 2.889 | 1 | 0.267 | 1.33 | 1.56 |
| Ag7–I6 | 2.898 | 1 | 0.263 | 1.33 | 1.56 |
| Ag5–I18 | 2.915 | 1 | 0.259 | 1.34 | 1.57 |
| Ag7–I8 | 2.916 | 1 | 0.258 | 1.34 | 1.57 |
| Ag8–I17 | 2.917 | 1 | 0.256 | 1.34 | 1.58 |
| Ag2–I12 | 2.919 | 1 | 0.262 | 1.34 | 1.58 |
| Ag2–I20 | 2.953 | 1 | 0.240 | 1.36 | 1.59 |
| Ag4–I16 | 2.956 | 1 | 0.243 | 1.36 | 1.60 |
| Ag1–I1 | 2.957 | 1 | 0.238 | 1.36 | 1.60 |
| Ag5–I18 | 2.962 | 1 | 0.236 | 1.36 | 1.60 |
| Ag3–I7 | 2.971 | 1 | 0.237 | 1.37 | 1.60 |
| Ag1–I15 | 2.972 | 1 | 0.238 | 1.37 | 1.60 |
| Ag2–I24 | 2.981 | 1 | 0.227 | 1.37 | 1.61 |
| Ag2–I12 | 2.985 | 1 | 0.231 | 1.37 | 1.61 |
| Ag1–I2 | 2.994 | 1 | 0.220 | 1.38 | 1.62 |
| Ag1–I15 | 3.006 | 1 | 0.222 | 1.38 | 1.62 |
| Ag1–I12 | 3.064 | 1 | 0.194 | 1.44 | 1.62 |
| Ag2–I15 | 3.073 | 1 | 0.190 | 1.44 | 1.63 |
| Ag1–I2 | 3.529 | 1 | 0.083 | 1.62 | 1.91 |
| Mn3–I21 | 2.783 | 1 | 0.292 | 1.17 | 1.61 |
| Mn2–I14 | 2.797 | 1 | 0.285 | 1.17 | 1.62 |
| Mn1–I5 | 2.815 | 1 | 0.276 | 1.18 | 1.63 |
| Mn3–I26 | 2.816 | 1 | 0.276 | 1.18 | 1.63 |
| Mn2–I9 | 2.820 | 1 | 0.275 | 1.18 | 1.64 |
| Mn4–I30 | 2.827 | 1 | 0.270 | 1.19 | 1.64 |
| Mn1–I10 | 2.869 | 1 | 0.251 | 1.20 | 1.66 |
| Mn4–I25 | 2.871 | 1 | 0.250 | 1.21 | 1.67 |
| Mn2–I10 | 2.904 | 1 | 0.235 | 1.22 | 1.68 |
| Mn1–I6 | 2.905 | 1 | 0.233 | 1.22 | 1.68 |
| Mn4–I29 | 2.906 | 1 | 0.233 | 1.22 | 1.69 |
| Mn3–I25 | 2.913 | 1 | 0.231 | 1.22 | 1.69 |
| Mn4–I26 | 2.941 | 1 | 0.219 | 1.24 | 1.71 |
| Mn3–I22 | 2.954 | 1 | 0.213 | 1.24 | 1.71 |
| Mn2–I13 | 2.956 | 1 | 0.212 | 1.24 | 1.71 |
| Mn1–I9 | 2.982 | 1 | 0.204 | 1.25 | 1.73 |
| Mn1–I9 | 2.983 | 1 | 0.203 | 1.25 | 1.73 |
| Mn4–I29 | 2.984 | 1 | 0.197 | 1.25 | 1.73 |
| Mn1–I6 | 3.002 | 1 | 0.191 | 1.26 | 1.74 |
| Mn3–I25 | 3.004 | 1 | 0.197 | 1.26 | 1.74 |
| Mn4–I26 | 3.014 | 1 | 0.192 | 1.27 | 1.75 |
| Mn2–I10 | 3.015 | 1 | 0.193 | 1.27 | 1.75 |
| Mn2–I13 | 3.091 | 1 | 0.160 | 1.33 | 1.76 |
| Mn3–I22 | 3.101 | 1 | 0.156 | 1.33 | 1.77 |
| Sr4–I17 | 3.280 | 1 | 0.131 | 1.48 | 1.80 |
| Sr3–I24 | 3.288 | 1 | 0.134 | 1.48 | 1.81 |
| Sr4–I17 | 3.299 | 1 | 0.132 | 1.48 | 1.81 |
| Sr2–I1 | 3.301 | 1 | 0.130 | 1.49 | 1.82 |
| Sr1–I5 | 3.307 | 1 | 0.131 | 1.49 | 1.82 |
| Sr3–I24 | 3.313 | 1 | 0.128 | 1.49 | 1.82 |
| Sr2–I1 | 3.317 | 1 | 0.127 | 1.49 | 1.82 |
| Sr4–I30 | 3.319 | 1 | 0.128 | 1.49 | 1.83 |
| Sr4–I30 | 3.329 | 1 | 0.125 | 1.50 | 1.83 |
| Sr3–I21 | 3.330 | 1 | 0.126 | 1.47 | 1.86 |
| Sr2–I14 | 3.336 | 1 | 0.124 | 1.47 | 1.87 |
| Sr2–I4 | 3.340 | 1 | 0.123 | 1.47 | 1.87 |
| Sr1–I8 | 3.341 | 1 | 0.118 | 1.50 | 1.84 |
| Sr4–I20 | 3.345 | 1 | 0.122 | 1.47 | 1.87 |
| Sr1–I5 | 3.357 | 1 | 0.119 | 1.48 | 1.88 |
| Sr3–I21 | 3.358 | 1 | 0.119 | 1.48 | 1.88 |
| Sr1–I8 | 3.361 | 1 | 0.114 | 1.51 | 1.85 |
| Sr2–I4 | 3.362 | 1 | 0.116 | 1.48 | 1.88 |
| Sr1–I2 | 3.363 | 1 | 0.114 | 1.51 | 1.85 |
| Sr3–I18 | 3.374 | 1 | 0.113 | 1.52 | 1.86 |
| Sr2–I14 | 3.386 | 1 | 0.113 | 1.49 | 1.90 |
| Sr4–I20 | 3.395 | 1 | 0.107 | 1.53 | 1.87 |
| Sr1–I2 | 3.428 | 1 | 0.104 | 1.51 | 1.92 |
| Sr3–I18 | 3.471 | 1 | 0.092 | 1.53 | 1.94 |
| Sr2–I13 | 3.543 | 1 | 0.082 | 1.56 | 1.98 |
| Sr3–I22 | 3.570 | 1 | 0.078 | 1.57 | 2.00 |
| Sr1–I4 | 3.575 | 1 | 0.072 | 1.57 | 2.00 |
| Sr4–I29 | 3.673 | 1 | 0.063 | 1.62 | 2.06 |
| Sr1–I6 | 3.701 | 1 | 0.060 | 1.63 | 2.07 |
| Sr3–I20 | 3.812 | 1 | 0.049 | 1.68 | 2.13 |
| Sr4–I18 | 3.875 | 1 | 0.041 | 1.71 | 2.17 |
| Sr2–I2 | 3.988 | 1 | 0.035 | 1.71 | 2.27 |
| Sr3–Ag5 | 3.929 | 1 | 0.036 | 1.81 | 2.12 |
| Sr1–Sr1 | 4.439 | 1 | 0.031 | 2.22 | 2.22 |
| Sr2–Sr2 | 4.439 | 1 | 0.033 | 2.22 | 2.22 |
| Sr3–Sr3 | 4.439 | 1 | 0.032 | 2.22 | 2.22 |
| Sr4–Sr4 | 4.439 | 1 | 0.034 | 2.22 | 2.22 |

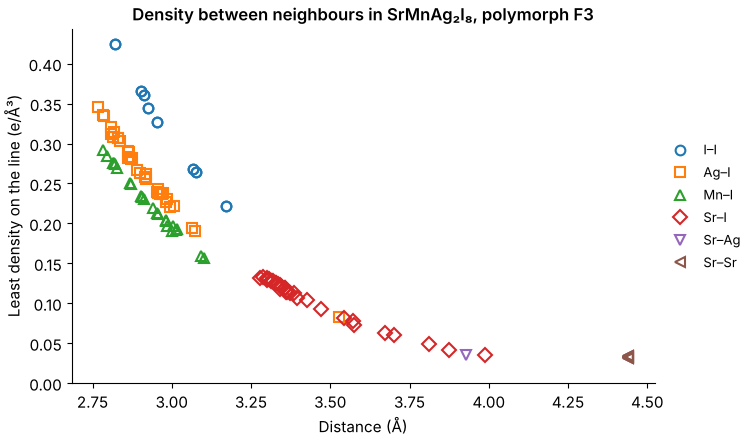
The least electron density on the straight line between each pair of neighbours, against their distance.

This is the density in e/Å³ along the densest contact of each pair of elements, against the share of the way from the first atom to the second.

| Share | I–I, 2.82 Å | Ag–I, 2.77 Å | Mn–I, 2.78 Å | Sr–I, 3.29 Å | Sr–Ag, 3.93 Å | Sr–Sr, 4.44 Å |
| --- | --- | --- | --- | --- | --- | --- |
| 0.15 | 22.1 | 16.1 | 13 | 5.21 | 3.33 | 2.5 |
| 0.20 | 6.91 | 8.43 | 5.15 | 2.58 | 1.55 | 0.961 |
| 0.25 | 2.28 | 3.58 | 1.91 | 1.32 | 0.611 | 0.314 |
| 0.30 | 1.08 | 1.52 | 0.776 | 0.611 | 0.223 | 0.107 |
| 0.35 | 0.699 | 0.728 | 0.404 | 0.284 | 0.0869 | 0.0504 |
| 0.40 | 0.526 | 0.434 | 0.301 | 0.16 | 0.045 | 0.037 |
| 0.45 | 0.445 | 0.349 | 0.3 | 0.134 | 0.0357 | 0.0343 |
| 0.50 | 0.424 | 0.362 | 0.351 | 0.159 | 0.0388 | 0.034 |
| 0.55 | 0.455 | 0.438 | 0.446 | 0.223 | 0.0504 | 0.0341 |
| 0.60 | 0.546 | 0.579 | 0.596 | 0.332 | 0.0746 | 0.0367 |
| 0.65 | 0.724 | 0.808 | 0.825 | 0.502 | 0.129 | 0.0502 |
| 0.70 | 1.11 | 1.25 | 1.25 | 0.772 | 0.264 | 0.107 |
| 0.75 | 2.29 | 2.56 | 2.51 | 1.31 | 0.662 | 0.315 |
| 0.80 | 6.9 | 7.57 | 7.37 | 3.26 | 2.01 | 0.963 |
| 0.85 | 22.1 | 23.5 | 23.1 | 12.7 | 6.76 | 2.5 |

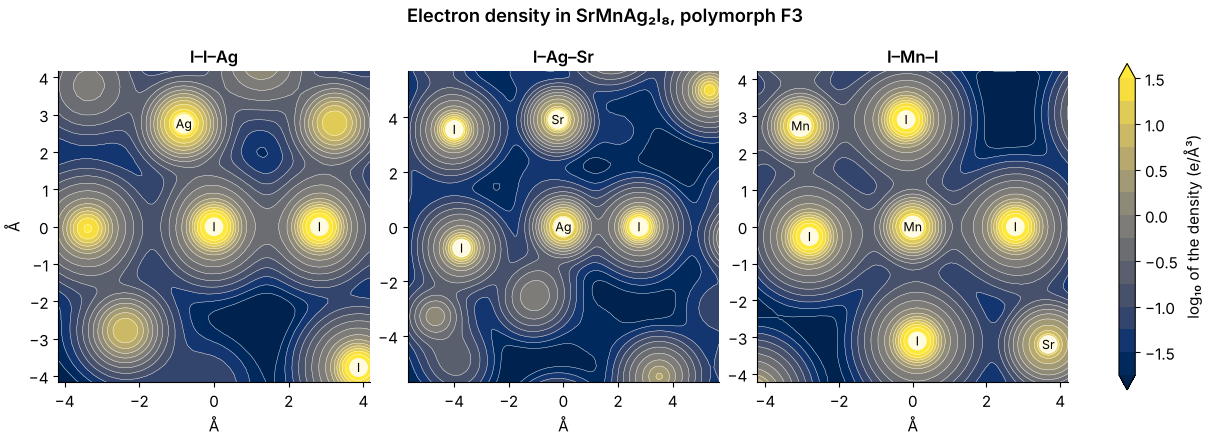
The density of all electrons in planes through I–I–Ag, I–Ag–Sr and I–Mn–I, with contours a quarter of a decade apart. Atoms within 0.35 Å of a plane are labelled.

The electron localisation function, ELF, is near 1 where electrons pair, 0.5 in a uniform gas, and near 0 between closed shells. It was found from the smooth valence orbitals, as the mean of the two spins', on a grid of 28×108×140 points, so it is only qualitative near a nucleus, and means nothing inside the cores. These are its values along the same lines.

| Share | I–I | Ag–I | Mn–I | Sr–I | Sr–Ag | Sr–Sr |
| --- | --- | --- | --- | --- | --- | --- |
| 0.25 | 0.69 | 0.55 | 0.50 | 0.86 | 0.79 | 0.53 |
| 0.30 | 0.71 | 0.39 | 0.23 | 0.72 | 0.45 | 0.10 |
| 0.35 | 0.70 | 0.23 | 0.12 | 0.33 | 0.09 | 0.02 |
| 0.40 | 0.68 | 0.16 | 0.22 | 0.10 | 0.02 | 0.02 |
| 0.45 | 0.65 | 0.20 | 0.46 | 0.11 | 0.03 | 0.03 |
| 0.50 | 0.65 | 0.41 | 0.67 | 0.37 | 0.05 | 0.04 |
| 0.55 | 0.68 | 0.67 | 0.81 | 0.72 | 0.09 | 0.03 |
| 0.60 | 0.72 | 0.81 | 0.87 | 0.85 | 0.12 | 0.02 |
| 0.65 | 0.75 | 0.85 | 0.88 | 0.89 | 0.16 | 0.02 |
| 0.70 | 0.74 | 0.85 | 0.86 | 0.89 | 0.21 | 0.10 |
| 0.75 | 0.71 | 0.82 | 0.83 | 0.88 | 0.32 | 0.54 |

| Pair | Mean ELF where the density is least |
| --- | --- |
| I–I | 0.51 |
| Ag–I | 0.19 |
| Mn–I | 0.29 |
| Sr–I | 0.08 |
| Sr–Ag | 0.03 |
| Sr–Sr | 0.04 |

Its maxima above 0.6 that lie over 0.45 Å from every nucleus mark bonding pairs, lone pairs, or the closed outer shell of an anion or a cation. One this close to a heavy atom can lie inside its core. In a void with almost no density the function is unreliable. Those over 0.5 Å beyond the nearest atom's covalent radius aren't listed. This is the highest beside each site.

| Nearest site | ELF | Fractional position | Distance (Å) | Next nearest | Its distance (Å) |
| --- | --- | --- | --- | --- | --- |
| I23 | 0.94 | 0.607 0.019 0.457 | 0.94 | I31 | 2.96 |
| I16 | 0.94 | 0.893 0.806 0.950 | 0.95 | I11 | 3.10 |
| I7 | 0.94 | 0.429 0.380 0.829 | 1.00 | I12 | 3.20 |
| I27 | 0.94 | 0.571 0.611 0.350 | 0.97 | I32 | 3.06 |
| I31 | 0.93 | 0.893 0.981 0.350 | 0.95 | I23 | 3.03 |
| I3 | 0.93 | 0.929 0.519 0.836 | 0.99 | I7 | 3.18 |
| I11 | 0.93 | 0.429 0.667 0.943 | 1.00 | I16 | 3.22 |
| I19 | 0.92 | 0.786 0.444 0.329 | 1.05 | I27 | 3.30 |
| I32 | 0.92 | 0.536 0.759 0.443 | 0.93 | I27 | 3.32 |
| I18 | 0.92 | 0.821 0.074 0.193 | 1.01 | Sr4 | 2.87 |
| I28 | 0.91 | 0.357 0.296 0.329 | 1.01 | Ag5 | 3.33 |
| I10 | 0.91 | 0.000 0.648 0.521 | 0.95 | Mn1 | 3.35 |
| I25 | 0.91 | 0.321 0.546 0.257 | 0.95 | Mn4 | 3.34 |
| I9 | 0.91 | 0.464 0.537 0.750 | 0.95 | I3 | 3.28 |
| I26 | 0.91 | 0.893 0.648 0.029 | 0.93 | I11 | 3.23 |
| I21 | 0.91 | 0.857 0.352 0.250 | 0.98 | Mn3 | 3.23 |
| I12 | 0.91 | 0.571 0.204 0.829 | 0.94 | Ag1 | 2.82 |
| I14 | 0.91 | 0.500 0.843 0.529 | 0.97 | Mn2 | 3.25 |
| I15 | 0.91 | 0.071 0.981 0.950 | 0.91 | Ag2 | 2.96 |
| I5 | 0.91 | 0.893 0.352 0.750 | 0.96 | Mn1 | 3.24 |
| I29 | 0.91 | 0.857 0.796 0.193 | 0.98 | Sr4 | 2.69 |
| I22 | 0.91 | 0.357 0.398 0.086 | 1.08 | Sr3 | 2.49 |
| I30 | 0.91 | 0.357 0.852 0.021 | 1.01 | I16 | 3.21 |
| I6 | 0.91 | 0.464 0.389 0.586 | 1.08 | Sr1 | 2.62 |
| I2 | 0.91 | 0.964 0.074 0.700 | 1.01 | Sr2 | 2.98 |
| I13 | 0.91 | 0.929 0.787 0.693 | 0.99 | Sr2 | 2.56 |
| I20 | 0.91 | 0.357 0.120 0.086 | 0.97 | Sr3 | 2.85 |
| I4 | 0.90 | 0.500 0.120 0.600 | 1.02 | Sr1 | 2.59 |
| I1 | 0.90 | 0.250 0.935 0.729 | 1.05 | Sr2 | 2.33 |
| I24 | 0.90 | 0.071 0.278 0.043 | 1.00 | Sr3 | 2.40 |
| I8 | 0.90 | 0.786 0.287 0.543 | 0.96 | Sr1 | 2.67 |
| I17 | 0.90 | 0.357 0.972 0.257 | 0.93 | I31 | 2.84 |
| Sr4 | 0.89 | 0.821 0.907 0.150 | 0.70 | I29 | 2.99 |
| Sr3 | 0.89 | 0.321 0.296 0.121 | 0.69 | I22 | 2.90 |
| Sr2 | 0.89 | 0.964 0.944 0.614 | 0.71 | I14 | 3.05 |
| Sr1 | 0.89 | 0.464 0.278 0.621 | 0.70 | I8 | 3.01 |
| Mn3 | 0.72 | 0.893 0.491 0.129 | 0.45 | I22 | 2.66 |
| Mn1 | 0.72 | 0.893 0.481 0.621 | 0.47 | I6 | 2.55 |
| Mn2 | 0.72 | 0.500 0.694 0.650 | 0.48 | I13 | 2.61 |
| Mn4 | 0.72 | 0.357 0.676 0.157 | 0.47 | I25 | 2.41 |
| Ag7 | 0.62 | 0.179 0.407 0.443 | 0.53 | I19 | 2.33 |
| Ag4 | 0.62 | 0.250 0.796 0.807 | 0.53 | I1 | 2.35 |
| Ag6 | 0.62 | 0.929 0.194 0.414 | 0.51 | I28 | 2.33 |
| Ag8 | 0.62 | 0.143 0.787 0.336 | 0.54 | I32 | 2.30 |
| Ag1 | 0.62 | 0.607 0.056 0.807 | 0.52 | I2 | 2.48 |
| Ag5 | 0.62 | 0.321 0.148 0.300 | 0.52 | I28 | 2.27 |
| Ag3 | 0.62 | 0.750 0.398 0.964 | 0.53 | I24 | 2.43 |
| Ag2 | 0.62 | 0.107 0.167 0.943 | 0.52 | I12 | 2.44 |

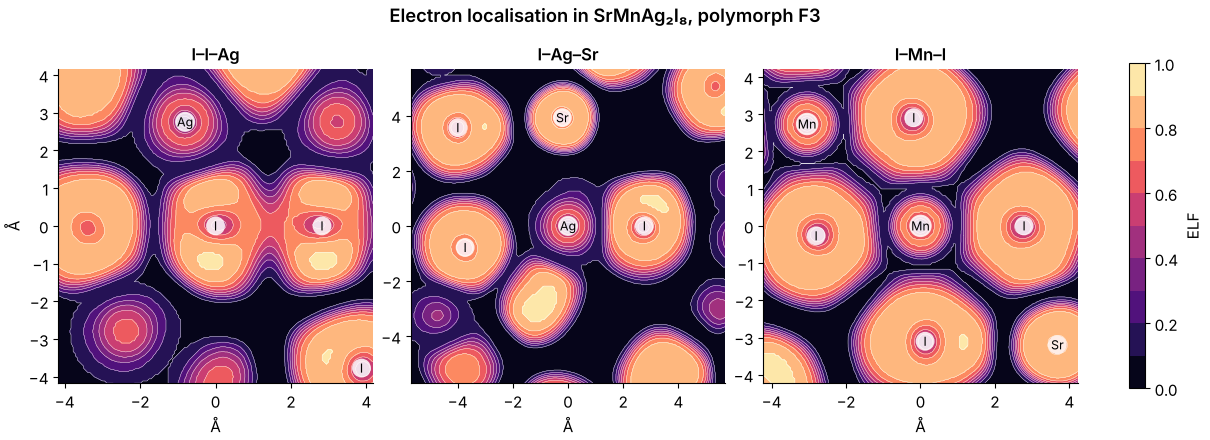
The electron localisation function of the valence electrons in planes through I–I–Ag, I–Ag–Sr and I–Mn–I. Atoms within 0.35 Å of a plane are labelled, and values inside their cores mean nothing. Any specks or ragged edges where the density is low are numerical noise.

VASP averages an electron's electrostatic energy in the smooth density over a small sphere round each nucleus. Between atoms of one element, a lower energy tends to bind the core electrons more tightly. It isn't a core level, which also feels exchange and correlation, and the true shape of the atom's own shells inside its sphere. So calculated core levels can split by more or less. These are VASP's values in eV, with the atoms in order of atomic number.

```
 average (electrostatic) potential at core
       1 -96.1196       2 -96.1825       3 -96.1496       4 -96.1179       5 -62.7996
       6 -62.7698       7 -62.8363       8 -62.7004       9 -95.2182      10 -95.2770
      11 -95.2922      12 -95.2963      13 -95.3226      14 -95.1516      15 -95.1698
      16 -95.1489      17 -97.1265      18 -96.8234      19 -97.7185      20 -97.1861
      21 -96.8906      22 -97.0998      23 -97.9550      24 -97.1396      25 -97.1361
      26 -97.1438      27 -97.6992      28 -97.5782      29 -97.2314      30 -96.9696
      31 -97.5398      32 -97.9526      33 -96.9942      34 -97.2751      35 -97.5953
      36 -96.9068      37 -96.9266      38 -97.1986      39 -98.0913      40 -97.1336
      41 -97.1238      42 -97.1399      43 -97.5112      44 -97.0866      45 -97.1063
      46 -96.8859      47 -97.8325      48 -97.5243
```

| Site | Energy at the core (eV) | Below the element's mean (eV) | Madelung potential of the Bader charges (V) | Of the nominal charges (V) |
| --- | --- | --- | --- | --- |
| Sr1 | -62.800 | +0.02 | -8.50 | -13.09 |
| Sr2 | -62.770 | -0.01 | -8.08 | -14.51 |
| Sr3 | -62.836 | +0.06 | -8.01 | -9.96 |
| Sr4 | -62.700 | -0.08 | -8.64 | -12.54 |
| Mn1 | -96.120 | -0.02 | -7.80 | -10.36 |
| Mn2 | -96.183 | +0.04 | -7.65 | -10.78 |
| Mn3 | -96.150 | +0.01 | -7.69 | -8.52 |
| Mn4 | -96.118 | -0.02 | -7.83 | -9.83 |
| Ag1 | -95.218 | -0.02 | -4.37 | -18.24 |
| Ag2 | -95.277 | +0.04 | -4.24 | -17.24 |
| Ag3 | -95.292 | +0.06 | -3.46 | -11.12 |
| Ag4 | -95.296 | +0.06 | -3.43 | -12.36 |
| Ag5 | -95.323 | +0.09 | -3.15 | -14.46 |
| Ag6 | -95.152 | -0.08 | -3.57 | -15.70 |
| Ag7 | -95.170 | -0.06 | -3.91 | -9.03 |
| Ag8 | -95.149 | -0.09 | -4.18 | -11.86 |
| I1 | -97.126 | -0.17 | +5.31 | +3.51 |
| I2 | -96.823 | -0.47 | +5.44 | +1.43 |
| I3 | -97.719 | +0.42 | -0.39 | +1.09 |
| I4 | -97.186 | -0.11 | +5.43 | +0.25 |
| I5 | -96.891 | -0.41 | +6.16 | +12.44 |
| I6 | -97.100 | -0.20 | +5.83 | +20.90 |
| I7 | -97.955 | +0.66 | -1.58 | -2.76 |
| I8 | -97.140 | -0.16 | +5.09 | +6.42 |
| I9 | -97.136 | -0.16 | +5.71 | +24.68 |
| I10 | -97.144 | -0.15 | +5.70 | +25.10 |
| I11 | -97.699 | +0.40 | -0.35 | +1.00 |
| I12 | -97.578 | +0.28 | +0.77 | -3.55 |
| I13 | -97.231 | -0.07 | +6.04 | +19.03 |
| I14 | -96.970 | -0.33 | +6.39 | +11.55 |
| I15 | -97.540 | +0.24 | +0.84 | -3.69 |
| I16 | -97.953 | +0.66 | -1.62 | -3.03 |
| I17 | -96.994 | -0.30 | +4.77 | +4.46 |
| I18 | -97.275 | -0.02 | +5.48 | +5.18 |
| I19 | -97.595 | +0.30 | -0.18 | +4.57 |
| I20 | -96.907 | -0.39 | +5.77 | +3.63 |
| I21 | -96.927 | -0.37 | +6.34 | +16.66 |
| I22 | -97.199 | -0.10 | +5.97 | +20.99 |
| I23 | -98.091 | +0.79 | -0.57 | -5.66 |
| I24 | -97.134 | -0.16 | +5.38 | +5.81 |
| I25 | -97.124 | -0.17 | +5.65 | +26.95 |
| I26 | -97.140 | -0.16 | +5.71 | +25.55 |
| I27 | -97.511 | +0.21 | -1.85 | +2.80 |
| I28 | -97.087 | -0.21 | +1.54 | +2.77 |
| I29 | -97.106 | -0.19 | +5.71 | +20.72 |
| I30 | -96.886 | -0.41 | +6.12 | +12.55 |
| I31 | -97.832 | +0.53 | -0.63 | -5.66 |
| I32 | -97.524 | +0.23 | -0.13 | +1.26 |

The Madelung potentials are Ewald sums over point charges at the other nuclei. A higher one binds electrons more tightly, but it leaves out the atom's own charge and the shapes of its neighbours, so it need not follow small shifts. Their energy, E = ½ Σ qV, is -1.79 eV per atom with the Bader charges and -6.51 with the nominal ones.

## Thermal expansion and heat capacity of polymorph F3

The phonons here are calculated in the learned interatomic potential that was used for the structure search.

A harmonic crystal doesn't expand. A real one does because its frequencies change with strain, so that straining it can lower the phonons' free energy at the cost of some elastic energy. Two routes are taken. The first expands to first order about the static structure, which gives every direction. The second finds the least of the free energy over several volumes, which also gives the bulk modulus against temperature, but it keeps the static shape of the cell at each volume. Neither includes the change of frequency that the phonons' own amplitudes bring.

Polymorph F3's values are those of ordering F3-1 (P1, 48 atoms) alone. It stands for 100% of the weight at 300 K, which is its own and that of any other orderings that weren't calculated and are assigned to it. It is periodic, so disorder among the sites isn't included.

### Polymorph F3

The ordering (P1, 48 atoms) was taken from DFT and relaxed again in the learned potential, since phonons need a structure at rest in the forces that are used. Its volume went from 35.880 to 35.243 Å³ per atom, a change of −1.8%, and the furthest that an atom moved within the cell was 0.108 Å. The conventional cell is then a = 4.365, b = 17.583 and c = 22.500 Å, with α = 78.5°, β = 88.5° and γ = 90.0°.

The force constants come from moving each of the 48 atoms of the primitive cell by ±0.02 Å along three axes, in a supercell of 240 atoms whose shortest repeat is 19.6 Å. On a mesh of 20×4×4 wave vectors, which avoids Γ, the frequencies reach 5.78 THz and average 2.42 THz. The lowest is 0.05 THz, so none is imaginary.

The mesh's modes are spread as follows, per atom of the crystal. Each mode is divided among the elements by their shares of its kinetic energy.

| Frequency (THz) | All | Mn | Sr | Ag | I |
| --- | --- | --- | --- | --- | --- |
| 0.00 to 0.19 | 0.0042 | 0.0001 | 0.0002 | 0.0007 | 0.0032 |
| 0.19 to 0.39 | 0.0206 | 0.0005 | 0.0010 | 0.0044 | 0.0146 |
| 0.39 to 0.58 | 0.0639 | 0.0013 | 0.0025 | 0.0188 | 0.0413 |
| 0.58 to 0.77 | 0.1267 | 0.0025 | 0.0045 | 0.0475 | 0.0722 |
| 0.77 to 0.96 | 0.1706 | 0.0034 | 0.0065 | 0.0667 | 0.0939 |
| 0.96 to 1.16 | 0.1733 | 0.0043 | 0.0096 | 0.0590 | 0.1004 |
| 1.16 to 1.35 | 0.1624 | 0.0058 | 0.0121 | 0.0395 | 0.1049 |
| 1.35 to 1.54 | 0.1589 | 0.0077 | 0.0106 | 0.0275 | 0.1130 |
| 1.54 to 1.73 | 0.1415 | 0.0072 | 0.0092 | 0.0208 | 0.1044 |
| 1.73 to 1.93 | 0.1432 | 0.0073 | 0.0057 | 0.0145 | 0.1158 |
| 1.93 to 2.12 | 0.1743 | 0.0078 | 0.0054 | 0.0121 | 0.1490 |
| 2.12 to 2.31 | 0.1794 | 0.0072 | 0.0055 | 0.0156 | 0.1512 |
| 2.31 to 2.50 | 0.1581 | 0.0054 | 0.0047 | 0.0128 | 0.1351 |
| 2.50 to 2.70 | 0.1086 | 0.0025 | 0.0058 | 0.0111 | 0.0892 |
| 2.70 to 2.89 | 0.1312 | 0.0033 | 0.0095 | 0.0154 | 0.1031 |
| 2.89 to 3.08 | 0.1329 | 0.0047 | 0.0139 | 0.0182 | 0.0962 |
| 3.08 to 3.27 | 0.1542 | 0.0113 | 0.0161 | 0.0194 | 0.1074 |
| 3.27 to 3.47 | 0.1569 | 0.0144 | 0.0168 | 0.0169 | 0.1088 |
| 3.47 to 3.66 | 0.1169 | 0.0131 | 0.0235 | 0.0176 | 0.0627 |
| 3.66 to 3.85 | 0.1111 | 0.0122 | 0.0243 | 0.0189 | 0.0557 |
| 3.85 to 4.04 | 0.1052 | 0.0126 | 0.0183 | 0.0189 | 0.0554 |
| 4.04 to 4.24 | 0.0767 | 0.0176 | 0.0154 | 0.0105 | 0.0332 |
| 4.24 to 4.43 | 0.0695 | 0.0128 | 0.0200 | 0.0081 | 0.0287 |
| 4.43 to 4.62 | 0.0439 | 0.0171 | 0.0059 | 0.0035 | 0.0173 |
| 4.62 to 4.81 | 0.0116 | 0.0028 | 0.0004 | 0.0011 | 0.0073 |
| 5.01 to 5.20 | 0.0413 | 0.0247 | 0.0013 | 0.0001 | 0.0151 |
| 5.20 to 5.39 | 0.0212 | 0.0080 | 0.0004 | 0.0001 | 0.0128 |
| 5.39 to 5.58 | 0.0229 | 0.0180 | 0.0005 | 0.0000 | 0.0043 |
| 5.58 to 5.78 | 0.0188 | 0.0147 | 0.0004 | 0.0000 | 0.0036 |

#### Heat capacity and entropy

With x = hν/kT, a mode adds k·x²eˣ/(eˣ − 1)² to the heat capacity, k[x/(eˣ − 1) − ln(1 − e⁻ˣ)] to the entropy, and hν/2 + kT ln(1 − e⁻ˣ) to the free energy. These are averaged over the mesh, and given per atom. The mean square frequency is 7.35 THz², which corresponds to a Debye temperature of (h/k)·√(5⟨ν²⟩/3) = 168 K.

| T (K) | Free energy (meV) | Energy (meV) | Entropy (k) | Cv (k) | Cv (J/(g K)) |
| --- | --- | --- | --- | --- | --- |
| 0 | 14.99 | 14.99 | 0.0000 | 0.0000 | 0.0000 |
| 30 | 14.26 | 16.31 | 0.7932 | 1.2333 | 0.0896 |
| 40 | 13.40 | 17.55 | 1.2061 | 1.6392 | 0.1191 |
| 50 | 12.18 | 19.11 | 1.6066 | 1.9471 | 0.1414 |
| 75 | 7.73 | 23.86 | 2.4950 | 2.4083 | 0.1749 |
| 100 | 1.55 | 29.32 | 3.2221 | 2.6325 | 0.1912 |
| 125 | −6.06 | 35.13 | 3.8237 | 2.7526 | 0.2000 |
| 150 | −14.86 | 41.14 | 4.3324 | 2.8231 | 0.2051 |
| 200 | −35.38 | 53.49 | 5.1561 | 2.8972 | 0.2105 |
| 250 | −59.04 | 66.05 | 5.8068 | 2.9329 | 0.2130 |
| 300 | −85.25 | 78.74 | 6.3435 | 2.9528 | 0.2145 |
| 350 | −113.59 | 91.49 | 6.7996 | 2.9649 | 0.2154 |
| 400 | −143.76 | 104.28 | 7.1961 | 2.9728 | 0.2159 |
| 450 | −175.54 | 117.10 | 7.5465 | 2.9782 | 0.2163 |
| 500 | −208.74 | 129.94 | 7.8605 | 2.9821 | 0.2166 |
| 600 | −278.89 | 155.66 | 8.4048 | 2.9873 | 0.2170 |
| 700 | −353.36 | 181.42 | 8.8655 | 2.9904 | 0.2172 |
| 800 | −431.51 | 207.20 | 9.2649 | 2.9924 | 0.2174 |
| 900 | −512.90 | 232.99 | 9.6175 | 2.9937 | 0.2175 |
| 1000 | −597.16 | 258.79 | 9.9329 | 2.9947 | 0.2175 |

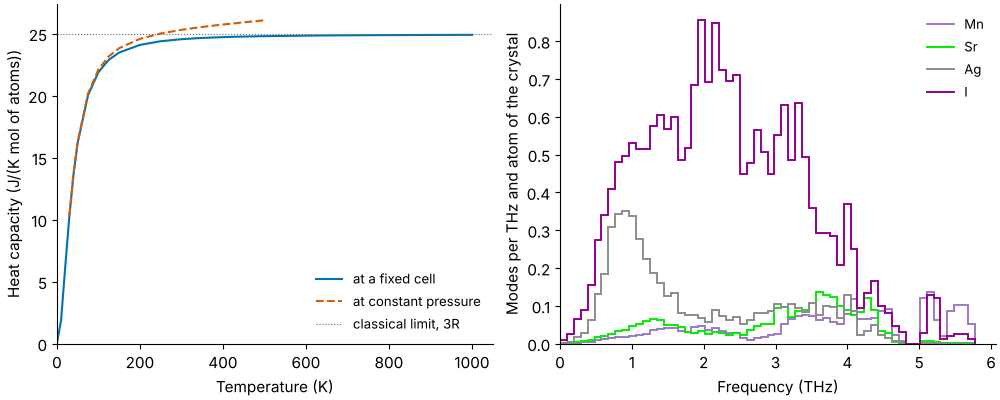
The lattice's heat capacity in F3 (left), and the density of the phonons from which it comes, divided among the elements by their shares of each mode's kinetic energy (right). The curve at constant pressure ends before the strain from warming passes 1.7% in the mean or 3% in one direction.

#### Stiffness

The cell was strained by ±0.6% in each of the six Voigt directions, with shears as engineering strains, and its atoms were relaxed each time. x, y and z are the Cartesian axes in which the conventional cell's unit vectors are a = (1.000, 0.000, 0.000), b = (0.001, 1.000, 0.000), c = (0.027, 0.199, 0.980). Stresses are in GPa, and positive in tension.

| Strain | xx | yy | zz | yz | xz | xy | Energy (meV/atom) | Largest shift (Å) |
| --- | --- | --- | --- | --- | --- | --- | --- | --- |
| +xx | 0.186 | 0.082 | 0.060 | 0.009 | −0.003 | 0.002 | 0.123 | 0.062 |
| −xx | −0.196 | −0.086 | −0.065 | −0.010 | 0.003 | −0.002 | 0.130 | 0.058 |
| +yy | 0.081 | 0.154 | 0.071 | −0.004 | 0.001 | 0.000 | 0.106 | 0.053 |
| −yy | −0.087 | −0.180 | −0.076 | 0.003 | −0.001 | 0.000 | 0.117 | 0.044 |
| +zz | 0.059 | 0.069 | 0.127 | 0.007 | −0.008 | 0.003 | 0.085 | 0.074 |
| −zz | −0.066 | −0.077 | −0.138 | −0.007 | 0.008 | −0.003 | 0.091 | 0.070 |
| +yz | 0.009 | −0.005 | 0.006 | 0.029 | 0.000 | −0.001 | 0.021 | 0.022 |
| −yz | −0.009 | 0.002 | −0.008 | −0.030 | 0.000 | 0.001 | 0.021 | 0.021 |
| +xz | −0.004 | 0.000 | −0.009 | 0.000 | 0.026 | 0.004 | 0.019 | 0.043 |
| −xz | 0.003 | −0.002 | 0.007 | 0.000 | −0.026 | −0.004 | 0.019 | 0.043 |
| +xy | 0.001 | −0.001 | 0.002 | −0.002 | 0.004 | 0.069 | 0.047 | 0.011 |
| −xy | −0.002 | −0.002 | −0.003 | 0.001 | −0.004 | −0.069 | 0.047 | 0.012 |

Each column of the stiffness is the difference between two such stresses over 0.012. So C₁₁ = (0.186 − (−0.196))/0.012 = 31.9 GPa. Making the matrix symmetric and giving it the relaxed structure's symmetry changes no entry by more than 0.1 GPa.

| C (GPa) | xx | yy | zz | yz | xz | xy |
| --- | --- | --- | --- | --- | --- | --- |
| xx | 31.9 | 14.0 | 10.4 | 1.5 | −0.5 | 0.3 |
| yy | 14.0 | 27.8 | 12.2 | −0.6 | 0.2 | 0.0 |
| zz | 10.4 | 12.2 | 22.1 | 1.2 | −1.3 | 0.4 |
| yz | 1.5 | −0.6 | 1.2 | 4.9 | 0.0 | −0.2 |
| xz | −0.5 | 0.2 | −1.3 | 0.0 | 4.4 | 0.7 |
| xy | 0.3 | 0.0 | 0.4 | −0.2 | 0.7 | 11.5 |

Its least eigenvalue is 4.0 GPa, so it resists every strain. Its inverse is the compliance S, and one over the sum of S's upper left nine entries is the static bulk modulus under even pressure, 16.4 GPa.

#### Grüneisen parameters

The force constants were calculated again in each of the twelve strained cells. A mode with eigenvector e and angular frequency ω then has γᵢ = −⟨e|∂D/∂εᵢ|e⟩/(2ω²) = −∂ln ω/∂εᵢ, where D is the dynamical matrix, and its volume parameter is the mean of γ along x, y and z. The optical modes at Γ are these. Modes within 0.005 THz share their mean. No separate long-range electric term is added to the phonons, so the splitting of longitudinal from transverse optical modes is missing at Γ and rough near it.

| Mode | THz | Mostly | γ xx | γ yy | γ zz | γ volume |
| --- | --- | --- | --- | --- | --- | --- |
| 4 | 0.29 | I 62% | 3.49 | 10.45 | 5.10 | 6.35 |
| 5 | 0.34 | I 68% | 1.12 | 3.34 | 4.47 | 2.98 |
| 6 | 0.36 | I 67% | −0.85 | 2.33 | 4.06 | 1.85 |
| 7 | 0.42 | I 64% | −0.40 | 1.32 | 3.04 | 1.32 |
| 8 | 0.43 | I 70% | 0.55 | 3.72 | 2.37 | 2.21 |
| 9 | 0.47 | I 66% | 1.30 | 5.88 | 3.79 | 3.66 |
| 10 | 0.51 | I 62% | −0.52 | 3.09 | 1.51 | 1.36 |
| 11 | 0.53 | I 61% | −0.42 | 1.90 | 1.90 | 1.13 |
| 12 | 0.58 | I 65% | −0.58 | 3.44 | 2.61 | 1.82 |
| 13 | 0.60 | I 58% | −1.08 | 1.67 | 1.27 | 0.62 |
| 14 | 0.62 | I 60% | −1.89 | 3.17 | −0.57 | 0.24 |
| 15 | 0.67 | I 63% | 0.03 | 2.38 | 1.72 | 1.38 |
| 16 | 0.70 | I 61% | 0.59 | 2.12 | 3.60 | 2.11 |
| 17 | 0.71 | I 74% | −0.31 | 1.77 | 1.33 | 0.93 |
| 18 | 0.75 | I 65% | 0.98 | 2.80 | 2.33 | 2.04 |
| 19 | 0.79 | I 61% | 0.37 | 1.74 | 1.15 | 1.09 |
| 20 | 0.80 | I 67% | 0.50 | 2.39 | 1.88 | 1.59 |
| 21 | 0.82 | I 54% | −0.31 | 3.20 | 1.34 | 1.41 |
| 22 | 0.86 | I 50% | 0.38 | 1.41 | 1.49 | 1.09 |
| 23 | 0.88 | I 61% | 0.69 | 2.14 | 0.94 | 1.26 |
| 24 | 0.93 | I 65% | 1.09 | 4.19 | 2.29 | 2.52 |
| 25 | 0.97 | I 58% | 0.89 | 2.22 | 1.65 | 1.59 |
| 26 | 0.97 | I 56% | 0.52 | 1.18 | 1.24 | 0.98 |
| 27 | 1.01 | I 66% | 0.48 | 3.11 | 1.27 | 1.62 |
| 28 | 1.01 | I 58% | 0.48 | 3.11 | 1.27 | 1.62 |
| 29 | 1.02 | I 66% | 0.37 | 2.42 | 0.57 | 1.12 |
| 30 | 1.07 | I 68% | 0.44 | 2.40 | 1.13 | 1.32 |
| 31 | 1.09 | I 63% | 0.28 | 3.25 | 0.95 | 1.50 |
| 32 | 1.11 | I 65% | 0.00 | 2.28 | 1.83 | 1.37 |
| 33 | 1.14 | I 66% | 0.26 | 1.32 | 0.63 | 0.74 |
| 34 | 1.16 | I 67% | 0.73 | 2.78 | 1.58 | 1.70 |
| 35 | 1.22 | I 63% | 0.83 | 2.26 | 1.46 | 1.52 |
| 36 | 1.23 | I 58% | −0.09 | 1.81 | 2.67 | 1.47 |
| 37 | 1.25 | I 60% | 0.35 | 2.91 | 1.92 | 1.73 |
| 38 | 1.26 | I 69% | 0.79 | 2.21 | 1.56 | 1.52 |
| 39 | 1.32 | I 63% | 0.58 | 3.50 | 1.70 | 1.93 |
| 40 | 1.34 | I 67% | 1.12 | 4.80 | 2.14 | 2.69 |
| 41 | 1.39 | I 76% | 0.85 | 1.63 | 2.29 | 1.59 |
| 42 | 1.42 | I 62% | 1.04 | 4.06 | 1.52 | 2.21 |
| 43 | 1.43 | I 67% | 1.52 | 1.91 | 2.20 | 1.88 |
| 44 | 1.45 | I 75% | 1.44 | 3.51 | 1.55 | 2.16 |
| 45 | 1.51 | I 68% | 1.14 | 2.34 | 1.83 | 1.77 |
| 46 | 1.55 | I 71% | 0.61 | 1.35 | 0.53 | 0.83 |
| 47 | 1.57 | I 79% | 0.44 | 2.32 | 0.87 | 1.21 |
| 48 | 1.59 | I 71% | 0.63 | 1.29 | 0.85 | 0.92 |
| 49 | 1.61 | I 77% | 0.38 | 1.54 | 0.74 | 0.89 |
| 50 | 1.64 | I 73% | 1.28 | 1.16 | 1.64 | 1.36 |
| 51 | 1.68 | I 74% | 1.13 | 2.95 | 1.32 | 1.80 |
| 52 | 1.71 | I 78% | 0.75 | 1.14 | 1.25 | 1.05 |
| 53 | 1.75 | I 84% | 0.50 | 2.01 | 0.83 | 1.11 |
| 54 | 1.77 | I 89% | 0.59 | 1.82 | 0.83 | 1.08 |
| 55 | 1.81 | I 79% | 1.26 | 2.80 | 1.53 | 1.86 |
| 56 | 1.82 | I 80% | −0.48 | 1.84 | 0.19 | 0.52 |
| 57 | 1.84 | I 85% | 0.39 | 1.23 | 0.77 | 0.80 |
| 58 | 1.88 | I 87% | 1.36 | 0.99 | 0.77 | 1.04 |
| 59 | 1.89 | I 92% | 1.03 | 1.49 | 1.23 | 1.25 |
| 60 | 1.91 | I 86% | 1.13 | 1.35 | 1.15 | 1.21 |
| 61 | 1.96 | I 86% | 0.96 | 1.12 | 0.89 | 0.99 |
| 62 | 1.97 | I 91% | 0.94 | 0.93 | 1.11 | 0.99 |
| 63 | 1.98 | I 89% | 1.06 | 1.14 | 1.02 | 1.07 |
| 64 | 1.99 | I 92% | 1.41 | 1.15 | 0.94 | 1.16 |
| 65 | 2.01 | I 85% | 0.69 | 1.22 | 0.55 | 0.82 |
| 66 | 2.07 | I 77% | 0.85 | 1.57 | 1.04 | 1.15 |
| 67 | 2.07 | I 89% | 0.80 | 1.69 | 0.97 | 1.15 |
| 68 | 2.10 | I 85% | 0.92 | 0.98 | 1.10 | 1.00 |
| 69 | 2.12 | I 86% | 0.93 | 1.10 | 0.94 | 0.99 |
| 70 | 2.13 | I 86% | 1.10 | 1.03 | 1.35 | 1.16 |
| 71 | 2.16 | I 76% | 1.05 | 1.36 | 1.50 | 1.30 |
| 72 | 2.19 | I 86% | 0.91 | 1.35 | 1.09 | 1.12 |
| 73 | 2.22 | I 83% | −0.29 | 1.38 | 0.05 | 0.38 |
| 74 | 2.24 | I 80% | 0.70 | 1.15 | 1.22 | 1.02 |
| 75 | 2.26 | I 86% | 0.34 | 0.90 | 0.56 | 0.60 |
| 76 | 2.27 | I 89% | 0.66 | 1.13 | 0.94 | 0.91 |
| 77 | 2.30 | I 78% | 0.58 | 1.35 | 0.74 | 0.89 |
| 78 | 2.34 | I 84% | 0.55 | 1.38 | 0.93 | 0.95 |
| 79 | 2.37 | I 89% | 0.59 | 1.04 | 1.49 | 1.04 |
| 80 | 2.40 | I 85% | 0.87 | 1.13 | 1.31 | 1.10 |
| 81 | 2.41 | I 83% | 0.55 | 1.02 | 0.97 | 0.85 |
| 82 | 2.46 | I 87% | 0.95 | 0.91 | 1.20 | 1.02 |
| 83 | 2.48 | I 73% | 0.56 | 1.21 | 1.78 | 1.18 |
| 84 | 2.53 | I 73% | −0.04 | 1.98 | 0.61 | 0.85 |
| 85 | 2.62 | I 86% | 0.92 | 0.97 | 1.03 | 0.97 |
| 86 | 2.62 | I 78% | 0.92 | 0.97 | 1.03 | 0.97 |
| 87 | 2.70 | I 87% | 0.58 | 0.64 | 0.97 | 0.73 |
| 88 | 2.72 | I 81% | 0.62 | 0.29 | 0.64 | 0.51 |
| 89 | 2.75 | I 89% | 0.88 | 1.08 | 1.11 | 1.02 |
| 90 | 2.84 | I 77% | 0.89 | 0.69 | 0.85 | 0.81 |
| 91 | 2.84 | I 73% | 0.89 | 0.69 | 0.85 | 0.81 |
| 92 | 2.86 | I 70% | 0.66 | 0.82 | 1.05 | 0.84 |
| 93 | 2.88 | I 78% | 0.39 | 1.40 | 0.50 | 0.76 |
| 94 | 2.89 | I 75% | 0.67 | 1.75 | 0.57 | 1.00 |
| 95 | 2.93 | I 74% | 0.61 | 1.24 | 0.88 | 0.91 |
| 96 | 2.97 | I 71% | 0.76 | 0.63 | 1.09 | 0.83 |
| 97 | 2.99 | I 75% | 0.90 | 1.63 | 1.23 | 1.26 |
| 98 | 3.04 | I 73% | 0.89 | −0.63 | 0.79 | 0.35 |
| 99 | 3.06 | I 74% | 1.44 | 0.90 | 1.29 | 1.21 |
| 100 | 3.11 | I 76% | 0.91 | 0.29 | 0.82 | 0.67 |
| 101 | 3.12 | I 65% | 1.40 | 0.83 | 1.19 | 1.14 |
| 102 | 3.13 | I 53% | 2.16 | 0.71 | 1.27 | 1.38 |
| 103 | 3.20 | I 52% | 2.05 | 0.85 | 0.98 | 1.29 |
| 104 | 3.23 | I 53% | 1.11 | 0.49 | 0.76 | 0.79 |
| 105 | 3.24 | I 55% | 1.59 | 0.60 | 0.80 | 1.00 |
| 106 | 3.27 | I 51% | 2.04 | 0.47 | 0.88 | 1.13 |
| 107 | 3.31 | I 57% | 1.35 | 0.55 | 1.00 | 0.96 |
| 108 | 3.33 | I 88% | 1.05 | 1.79 | 0.21 | 1.02 |
| 109 | 3.35 | I 47% | 2.27 | 1.07 | 0.97 | 1.44 |
| 110 | 3.40 | I 55% | 1.37 | 0.48 | 0.75 | 0.87 |
| 111 | 3.42 | I 67% | 1.57 | 0.78 | 0.67 | 1.01 |
| 112 | 3.43 | I 66% | 1.68 | 0.96 | 0.97 | 1.20 |
| 113 | 3.45 | I 62% | 0.99 | 0.80 | 0.86 | 0.88 |
| 114 | 3.48 | I 45% | 1.68 | 0.79 | 1.27 | 1.25 |
| 115 | 3.48 | I 53% | 1.50 | 0.72 | 1.02 | 1.08 |
| 116 | 3.54 | I 48% | 2.38 | 1.03 | 1.22 | 1.54 |
| 117 | 3.54 | I 38% | 2.38 | 1.03 | 1.22 | 1.54 |
| 118 | 3.60 | I 64% | 0.70 | 0.57 | 0.63 | 0.63 |
| 119 | 3.66 | I 52% | 1.11 | 0.96 | 1.01 | 1.03 |
| 120 | 3.68 | I 57% | 0.86 | 0.71 | 0.95 | 0.84 |
| 121 | 3.70 | I 49% | 0.97 | 1.13 | 0.89 | 0.99 |
| 122 | 3.72 | I 46% | 1.13 | 0.69 | 0.85 | 0.89 |
| 123 | 3.75 | I 48% | 1.07 | 0.71 | 1.19 | 0.99 |
| 124 | 3.79 | I 47% | 0.85 | 0.65 | 0.92 | 0.81 |
| 125 | 3.79 | I 67% | 0.85 | 0.65 | 0.92 | 0.81 |
| 126 | 3.83 | I 54% | 1.42 | 1.12 | 0.92 | 1.15 |
| 127 | 3.88 | Sr 48% | 1.68 | 0.82 | 0.65 | 1.05 |
| 128 | 3.91 | I 72% | 0.38 | 0.99 | 0.54 | 0.64 |
| 129 | 3.98 | Sr 50% | 1.46 | 0.64 | 0.36 | 0.82 |
| 130 | 4.04 | I 47% | 1.13 | 0.87 | 0.38 | 0.80 |
| 131 | 4.05 | I 54% | 1.00 | 0.93 | 0.46 | 0.80 |
| 132 | 4.18 | I 40% | 1.03 | 0.76 | 0.34 | 0.71 |
| 133 | 4.22 | Mn 40% | 1.51 | 0.59 | 0.31 | 0.80 |
| 134 | 4.25 | Mn 49% | 1.60 | 0.59 | 0.47 | 0.89 |
| 135 | 4.38 | I 65% | 0.32 | 0.88 | 0.31 | 0.50 |
| 136 | 4.40 | I 45% | 1.14 | 0.46 | 0.39 | 0.66 |
| 137 | 4.63 | Mn 60% | 1.37 | 0.44 | 0.34 | 0.72 |
| 138 | 4.70 | Mn 51% | 1.50 | 0.34 | 0.31 | 0.72 |
| 139 | 4.82 | I 77% | 0.62 | 0.81 | 0.39 | 0.61 |
| 140 | 5.23 | Mn 73% | −0.42 | 0.67 | 0.18 | 0.14 |
| 141 | 5.25 | I 78% | 0.22 | 1.16 | 0.29 | 0.56 |
| 142 | 5.34 | Mn 63% | −0.20 | 1.03 | 0.32 | 0.38 |
| 143 | 5.63 | Mn 78% | −0.56 | 2.01 | 0.24 | 0.56 |
| 144 | 5.79 | Mn 76% | −0.46 | 1.16 | 0.16 | 0.29 |

Over the whole mesh, with the branches numbered by frequency at each wave vector:

| Branch | Range (THz) | Mean γ | Its standard deviation | Heat capacity at 300 K (k) | Mostly |
| --- | --- | --- | --- | --- | --- |
| 1 | 0.05 to 0.59 | 6.11 | 13.02 | 0.950 | I 64% |
| 2 | 0.11 to 0.63 | 3.28 | 1.37 | 0.999 | I 76% |
| 3 | 0.22 to 0.71 | 2.16 | 1.45 | 0.999 | I 58% |
| 4 | 0.27 to 0.74 | 2.20 | 0.86 | 0.999 | I 55% |
| 5 | 0.33 to 0.76 | 2.06 | 0.78 | 0.999 | I 54% |
| 6 | 0.38 to 0.80 | 1.47 | 0.69 | 0.999 | I 57% |
| 7 | 0.42 to 0.83 | 1.45 | 0.71 | 0.999 | I 57% |
| 8 | 0.44 to 0.85 | 1.50 | 0.56 | 0.999 | I 55% |
| 9 | 0.47 to 0.88 | 1.41 | 0.71 | 0.999 | I 55% |
| 10 | 0.50 to 0.90 | 1.37 | 0.51 | 0.999 | I 56% |
| 11 | 0.52 to 0.95 | 1.41 | 0.54 | 0.999 | I 55% |
| 12 | 0.55 to 0.99 | 1.37 | 0.43 | 0.999 | I 57% |
| 13 | 0.59 to 0.99 | 1.36 | 0.48 | 0.999 | I 55% |
| 14 | 0.61 to 1.01 | 1.29 | 0.42 | 0.998 | I 55% |
| 15 | 0.64 to 1.03 | 1.21 | 0.44 | 0.998 | I 55% |
| 16 | 0.67 to 1.05 | 1.13 | 0.41 | 0.998 | I 55% |
| 17 | 0.69 to 1.07 | 1.07 | 0.36 | 0.998 | I 56% |
| 18 | 0.72 to 1.09 | 1.22 | 0.39 | 0.998 | I 57% |
| 19 | 0.73 to 1.12 | 1.19 | 0.36 | 0.998 | I 58% |
| 20 | 0.76 to 1.14 | 1.17 | 0.35 | 0.998 | I 58% |
| 21 | 0.81 to 1.16 | 1.15 | 0.25 | 0.998 | I 58% |
| 22 | 0.84 to 1.18 | 1.11 | 0.26 | 0.998 | I 58% |
| 23 | 0.86 to 1.20 | 1.13 | 0.26 | 0.998 | I 58% |
| 24 | 0.89 to 1.22 | 1.23 | 0.29 | 0.998 | I 61% |
| 25 | 0.91 to 1.25 | 1.27 | 0.31 | 0.997 | I 60% |
| 26 | 0.93 to 1.27 | 1.32 | 0.22 | 0.997 | I 61% |
| 27 | 0.97 to 1.29 | 1.35 | 0.20 | 0.997 | I 64% |
| 28 | 1.00 to 1.30 | 1.32 | 0.21 | 0.997 | I 62% |
| 29 | 1.02 to 1.33 | 1.35 | 0.24 | 0.997 | I 63% |
| 30 | 1.05 to 1.37 | 1.34 | 0.23 | 0.997 | I 65% |
| 31 | 1.09 to 1.38 | 1.34 | 0.28 | 0.997 | I 66% |
| 32 | 1.12 to 1.40 | 1.46 | 0.30 | 0.997 | I 67% |
| 33 | 1.14 to 1.42 | 1.53 | 0.26 | 0.996 | I 67% |
| 34 | 1.18 to 1.44 | 1.50 | 0.24 | 0.996 | I 68% |
| 35 | 1.20 to 1.46 | 1.48 | 0.21 | 0.996 | I 68% |
| 36 | 1.24 to 1.47 | 1.49 | 0.19 | 0.996 | I 70% |
| 37 | 1.25 to 1.51 | 1.49 | 0.21 | 0.996 | I 70% |
| 38 | 1.27 to 1.52 | 1.66 | 0.23 | 0.996 | I 69% |
| 39 | 1.31 to 1.54 | 1.65 | 0.22 | 0.996 | I 71% |
| 40 | 1.33 to 1.56 | 1.59 | 0.31 | 0.995 | I 70% |
| 41 | 1.36 to 1.58 | 1.73 | 0.31 | 0.995 | I 71% |
| 42 | 1.40 to 1.60 | 1.61 | 0.24 | 0.995 | I 71% |
| 43 | 1.42 to 1.62 | 1.57 | 0.29 | 0.995 | I 73% |
| 44 | 1.45 to 1.64 | 1.49 | 0.28 | 0.995 | I 73% |
| 45 | 1.47 to 1.67 | 1.42 | 0.22 | 0.995 | I 74% |
| 46 | 1.49 to 1.69 | 1.47 | 0.30 | 0.994 | I 74% |
| 47 | 1.53 to 1.72 | 1.27 | 0.25 | 0.994 | I 74% |
| 48 | 1.56 to 1.76 | 1.09 | 0.19 | 0.994 | I 75% |
| 49 | 1.60 to 1.80 | 1.06 | 0.21 | 0.994 | I 77% |
| 50 | 1.63 to 1.82 | 1.16 | 0.16 | 0.994 | I 78% |
| 51 | 1.67 to 1.87 | 1.12 | 0.24 | 0.993 | I 79% |
| 52 | 1.69 to 1.90 | 1.15 | 0.19 | 0.993 | I 79% |
| 53 | 1.75 to 1.93 | 1.32 | 0.26 | 0.993 | I 82% |
| 54 | 1.77 to 1.95 | 1.20 | 0.23 | 0.993 | I 83% |
| 55 | 1.80 to 1.96 | 1.27 | 0.30 | 0.992 | I 81% |
| 56 | 1.82 to 1.98 | 1.19 | 0.22 | 0.992 | I 83% |
| 57 | 1.84 to 2.01 | 1.20 | 0.20 | 0.992 | I 84% |
| 58 | 1.87 to 2.03 | 1.16 | 0.17 | 0.992 | I 85% |
| 59 | 1.89 to 2.08 | 1.12 | 0.15 | 0.992 | I 85% |
| 60 | 1.91 to 2.09 | 1.21 | 0.16 | 0.991 | I 85% |
| 61 | 1.95 to 2.12 | 1.14 | 0.14 | 0.991 | I 86% |
| 62 | 1.96 to 2.13 | 1.14 | 0.13 | 0.991 | I 86% |
| 63 | 1.98 to 2.14 | 1.09 | 0.14 | 0.991 | I 86% |
| 64 | 1.99 to 2.15 | 1.10 | 0.11 | 0.991 | I 86% |
| 65 | 2.00 to 2.17 | 1.05 | 0.14 | 0.991 | I 85% |
| 66 | 2.04 to 2.19 | 1.07 | 0.11 | 0.990 | I 85% |
| 67 | 2.07 to 2.21 | 1.02 | 0.10 | 0.990 | I 84% |
| 68 | 2.10 to 2.25 | 1.01 | 0.11 | 0.990 | I 84% |
| 69 | 2.12 to 2.29 | 1.00 | 0.11 | 0.990 | I 85% |
| 70 | 2.13 to 2.30 | 0.99 | 0.11 | 0.989 | I 84% |
| 71 | 2.16 to 2.32 | 1.02 | 0.13 | 0.989 | I 85% |
| 72 | 2.17 to 2.35 | 0.98 | 0.15 | 0.989 | I 86% |
| 73 | 2.21 to 2.37 | 0.94 | 0.20 | 0.989 | I 85% |
| 74 | 2.24 to 2.40 | 0.97 | 0.19 | 0.989 | I 86% |
| 75 | 2.26 to 2.42 | 0.91 | 0.26 | 0.988 | I 85% |
| 76 | 2.27 to 2.43 | 0.96 | 0.20 | 0.988 | I 86% |
| 77 | 2.30 to 2.46 | 1.02 | 0.19 | 0.988 | I 86% |
| 78 | 2.33 to 2.49 | 1.10 | 0.17 | 0.988 | I 86% |
| 79 | 2.35 to 2.51 | 1.09 | 0.14 | 0.987 | I 86% |
| 80 | 2.39 to 2.55 | 1.12 | 0.19 | 0.987 | I 85% |
| 81 | 2.40 to 2.59 | 1.13 | 0.17 | 0.987 | I 85% |
| 82 | 2.45 to 2.61 | 1.07 | 0.19 | 0.986 | I 83% |
| 83 | 2.47 to 2.64 | 1.15 | 0.17 | 0.986 | I 82% |
| 84 | 2.51 to 2.68 | 0.97 | 0.13 | 0.986 | I 79% |
| 85 | 2.59 to 2.71 | 1.04 | 0.16 | 0.985 | I 81% |
| 86 | 2.62 to 2.74 | 0.96 | 0.24 | 0.985 | I 79% |
| 87 | 2.67 to 2.78 | 0.88 | 0.19 | 0.984 | I 80% |
| 88 | 2.71 to 2.79 | 0.88 | 0.14 | 0.984 | I 80% |
| 89 | 2.74 to 2.82 | 0.89 | 0.15 | 0.984 | I 81% |
| 90 | 2.77 to 2.83 | 0.85 | 0.12 | 0.983 | I 78% |
| 91 | 2.79 to 2.91 | 0.90 | 0.09 | 0.983 | I 79% |
| 92 | 2.83 to 2.95 | 0.88 | 0.11 | 0.983 | I 74% |
| 93 | 2.86 to 2.98 | 0.90 | 0.09 | 0.982 | I 72% |
| 94 | 2.88 to 3.01 | 0.83 | 0.12 | 0.982 | I 73% |
| 95 | 2.92 to 3.03 | 0.90 | 0.08 | 0.981 | I 73% |
| 96 | 2.96 to 3.05 | 0.93 | 0.13 | 0.981 | I 74% |
| 97 | 2.97 to 3.07 | 0.93 | 0.13 | 0.981 | I 72% |
| 98 | 3.02 to 3.10 | 0.92 | 0.24 | 0.980 | I 70% |
| 99 | 3.04 to 3.11 | 0.94 | 0.17 | 0.980 | I 73% |
| 100 | 3.07 to 3.12 | 0.92 | 0.15 | 0.980 | I 72% |
| 101 | 3.09 to 3.16 | 0.96 | 0.18 | 0.979 | I 71% |
| 102 | 3.11 to 3.17 | 0.97 | 0.20 | 0.979 | I 72% |
| 103 | 3.16 to 3.20 | 0.98 | 0.19 | 0.979 | I 68% |
| 104 | 3.18 to 3.24 | 1.00 | 0.22 | 0.978 | I 66% |
| 105 | 3.21 to 3.28 | 1.01 | 0.15 | 0.978 | I 66% |
| 106 | 3.21 to 3.31 | 1.04 | 0.17 | 0.977 | I 72% |
| 107 | 3.25 to 3.36 | 1.02 | 0.27 | 0.977 | I 69% |
| 108 | 3.26 to 3.39 | 0.98 | 0.21 | 0.977 | I 73% |
| 109 | 3.28 to 3.43 | 0.97 | 0.18 | 0.976 | I 73% |
| 110 | 3.30 to 3.46 | 1.02 | 0.17 | 0.976 | I 70% |
| 111 | 3.32 to 3.48 | 1.05 | 0.16 | 0.976 | I 68% |
| 112 | 3.33 to 3.50 | 0.98 | 0.22 | 0.975 | I 64% |
| 113 | 3.34 to 3.54 | 1.10 | 0.18 | 0.975 | I 60% |
| 114 | 3.36 to 3.58 | 1.01 | 0.15 | 0.975 | I 61% |
| 115 | 3.37 to 3.64 | 1.15 | 0.18 | 0.974 | I 55% |
| 116 | 3.40 to 3.65 | 1.23 | 0.17 | 0.974 | I 54% |
| 117 | 3.45 to 3.67 | 1.18 | 0.23 | 0.973 | I 51% |
| 118 | 3.50 to 3.71 | 1.03 | 0.19 | 0.973 | I 55% |
| 119 | 3.54 to 3.74 | 1.07 | 0.10 | 0.972 | I 52% |
| 120 | 3.60 to 3.77 | 1.03 | 0.10 | 0.972 | I 50% |
| 121 | 3.61 to 3.78 | 0.99 | 0.17 | 0.971 | I 50% |
| 122 | 3.68 to 3.80 | 1.04 | 0.08 | 0.971 | I 49% |
| 123 | 3.73 to 3.83 | 1.05 | 0.08 | 0.970 | I 51% |
| 124 | 3.77 to 3.86 | 1.05 | 0.14 | 0.969 | I 56% |
| 125 | 3.80 to 3.95 | 0.95 | 0.09 | 0.968 | I 49% |
| 126 | 3.83 to 3.98 | 0.95 | 0.16 | 0.968 | I 56% |
| 127 | 3.86 to 4.00 | 0.92 | 0.12 | 0.967 | I 57% |
| 128 | 3.89 to 4.05 | 0.84 | 0.16 | 0.967 | I 53% |
| 129 | 3.95 to 4.07 | 0.87 | 0.07 | 0.966 | I 48% |
| 130 | 3.99 to 4.09 | 0.84 | 0.08 | 0.966 | I 51% |
| 131 | 4.01 to 4.12 | 0.84 | 0.11 | 0.965 | I 46% |
| 132 | 4.07 to 4.26 | 0.83 | 0.11 | 0.964 | I 41% |
| 133 | 4.11 to 4.30 | 0.85 | 0.12 | 0.963 | I 39% |
| 134 | 4.14 to 4.33 | 0.84 | 0.07 | 0.962 | Sr 37% |
| 135 | 4.20 to 4.43 | 0.82 | 0.15 | 0.961 | I 39% |
| 136 | 4.32 to 4.44 | 0.74 | 0.15 | 0.960 | I 49% |
| 137 | 4.40 to 4.63 | 0.77 | 0.12 | 0.959 | I 43% |
| 138 | 4.44 to 4.69 | 0.85 | 0.18 | 0.957 | Mn 42% |
| 139 | 4.51 to 4.81 | 0.82 | 0.22 | 0.956 | I 50% |
| 140 | 5.03 to 5.23 | 0.07 | 0.05 | 0.946 | Mn 75% |
| 141 | 5.10 to 5.27 | 0.43 | 0.05 | 0.945 | Mn 61% |
| 142 | 5.16 to 5.34 | 0.57 | 0.09 | 0.944 | I 77% |
| 143 | 5.42 to 5.63 | 0.62 | 0.02 | 0.938 | Mn 78% |
| 144 | 5.56 to 5.78 | 0.23 | 0.02 | 0.935 | Mn 79% |

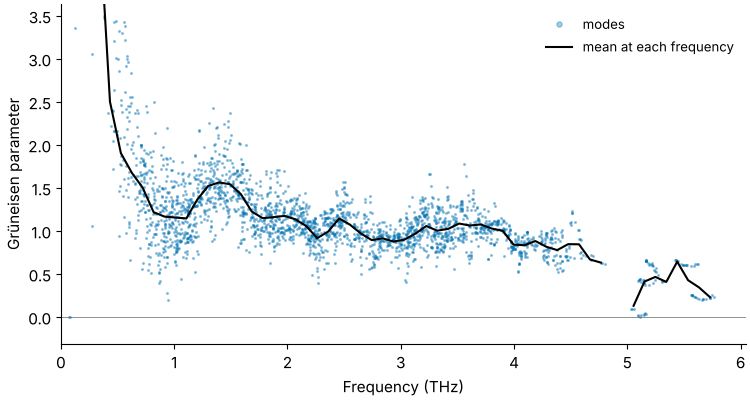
The volume Grüneisen parameters of 2,500 modes of F3 picked at random from the mesh, of which 20 lie outside the plot. A positive one softens as the crystal swells. Modes with a negative one hold 0.2% of the heat capacity at 300 K.

#### Expansion to first order

Warming at a fixed cell builds up a thermal pressure, positive in compression, whose slope with temperature is Σ c·γᵢ/V over the modes, where c is a mode's heat capacity. Letting the cell yield turns that into α = S·Σ c·γ/V. At 300 K, Cv = 2.9528 k per atom and V = 35.243 Å³ per atom, so Cv/V = 1.1567 MPa/K.

| Direction | γ, weighted by heat capacity | Thermal pressure's slope (MPa/K) | α (10⁻⁶/K) |
| --- | --- | --- | --- |
| xx | 1.111 | 1.285 | 12.63 |
| yy | 1.406 | 1.626 | 44.64 |
| zz | 1.000 | 1.157 | 18.87 |
| yz | 0.157 | 0.181 | 34.06 |
| xz | −0.082 | −0.095 | −16.83 |
| xy | 0.036 | 0.042 | 4.32 |

The first three add up to a volume coefficient of 76.1×10⁻⁶/K, and the shears are engineering strains. The tensor's principal values are 2.9, 20.0, 53.2×10⁻⁶/K. Zero-point motion alone swells the static cell by 0.39% in volume. The heat capacity at constant pressure adds T·V·α·C·α, which is 0.0908 k per atom at 300 K.

| T (K) | γ = αBV/Cv | α along a (10⁻⁶/K) | along b | along c | α volume | Volume over the static one (%) | Cp (J/(K mol of atoms)) |
| --- | --- | --- | --- | --- | --- | --- | --- |
| 30 | 1.270 | −0.82 | 30.49 | 14.05 | 37.51 | 0.442 | 10.277 |
| 40 | 1.204 | 2.09 | 34.61 | 17.42 | 47.26 | 0.484 | 13.674 |
| 50 | 1.166 | 4.57 | 37.18 | 19.77 | 54.37 | 0.535 | 16.260 |
| 75 | 1.120 | 8.37 | 40.63 | 22.94 | 64.62 | 0.686 | 20.166 |
| 100 | 1.101 | 10.18 | 42.26 | 24.33 | 69.44 | 0.854 | 22.102 |
| 125 | 1.092 | 11.12 | 43.14 | 25.03 | 71.98 | 1.031 | 23.172 |
| 150 | 1.086 | 11.66 | 43.66 | 25.43 | 73.45 | 1.213 | 23.827 |
| 200 | 1.081 | 12.22 | 44.21 | 25.84 | 74.99 | 1.585 | 24.578 |
| 250 | 1.078 | 12.48 | 44.48 | 26.03 | 75.73 | 1.962 | 25.009 |
| 300 | 1.077 | 12.63 | 44.63 | 26.13 | 76.14 | 2.341 | 25.306 |
| 350 | 1.076 | 12.72 | 44.73 | 26.20 | 76.39 | 2.723 | 25.537 |
| 400 | 1.075 | 12.78 | 44.79 | 26.24 | 76.55 | 3.105 | 25.733 |
| 450 | 1.075 | 12.82 | 44.83 | 26.27 | 76.66 | 3.488 | 25.909 |
| 500 | 1.075 | 12.84 | 44.86 | 26.29 | 76.74 | 3.872 | 26.071 |

Under 30 K the mesh is too coarse for the few modes that count. By 600 K the strain from warming has passed 1.7% in the mean or 3% in one direction, and a theory of first order gives no value.

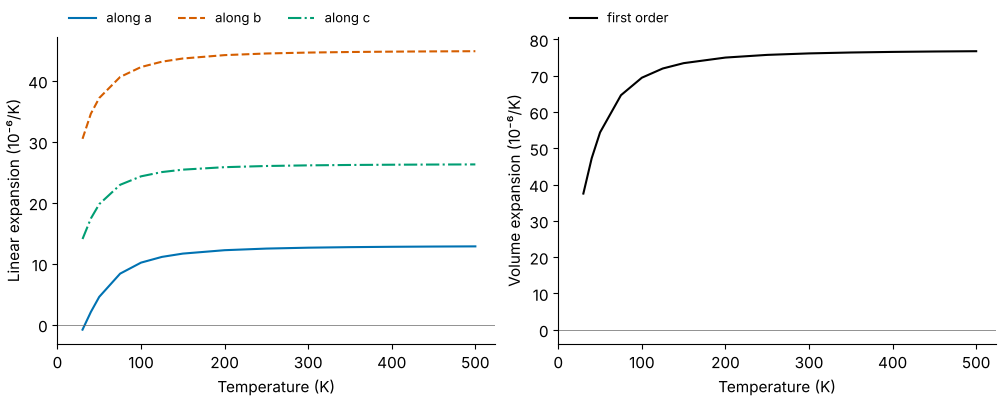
The coefficients of thermal expansion of F3, along the conventional cell's axes to first order (left) and of its volume (right). The first-order curves end before the strain from warming passes 1.7% in the mean or 3% in one direction.

#### The quasi-harmonic approximation over volume

At each of these volumes the cell's shape and the atoms were relaxed in the static potential, and the phonons were calculated again. Energies are in meV per atom, the static one being measured from the static minimum.

| Change (%) | Volume (Å³/atom) | Static energy | Static pressure (GPa) | Lowest mode (THz) | Mean (THz) | Phonons' free energy at 0 K | 300 K | 600 K | 900 K | In the fit |
| --- | --- | --- | --- | --- | --- | --- | --- | --- | --- | --- |
| −3.5 | 34.010 | 2.55 | 0.707 | 0.09 | 2.513 | 15.59 | −81.84 | −272.15 | −502.83 | no |
| −2.0 | 34.539 | 0.79 | 0.372 | 0.08 | 2.468 | 15.31 | −83.39 | −275.23 | −507.44 | no |
| −1.0 | 34.891 | 0.19 | 0.175 | 0.07 | 2.441 | 15.14 | −84.37 | −277.16 | −510.32 | no |
| 0.0 | 35.243 | 0.00 | 0.000 | 0.05 | 2.416 | 14.99 | −85.25 | −278.89 | −512.90 | no |
| 1.0 | 35.596 | 0.17 | −0.154 | 0.13i | 2.395 | 14.86 | −85.96 | −280.28 | −514.95 | no |
| 2.0 | 35.948 | 0.66 | −0.291 | 0.18i | 2.375 | 14.74 | −86.64 | −281.60 | −516.93 | no |
| 3.5 | 36.477 | 1.93 | −0.468 | 0.22i | 2.348 | 14.57 | −87.67 | −283.60 | −519.87 | no |
| 5.0 | 37.006 | 3.71 | −0.606 | 0.25i | 2.326 | 14.43 | −88.49 | −285.13 | −522.08 | no |
| 7.0 | 37.710 | 6.60 | −0.703 | 0.33i | 2.312 | 14.35 | −89.35 | −286.79 | −524.53 | no |
| 9.5 | 38.592 | 10.79 | −0.810 | 0.38i | 2.289 | 14.20 | −90.31 | −288.58 | −527.10 | no |

Modes that are imaginary or under 0.1 THz are left out of the sums, and take their entropy with them. So the fit uses the longest run of volumes round the static one in which a real lowest mode keeps a third of its frequency, the share that is left out changes by under 0.05%, the cell relaxed, and the results lie on smooth curves.

Fewer than five volumes remain, or the least free energy lies outside them even at 0 K, so this route gives no value.

#### Error bars

The first-order calculation was repeated with a supercell of 192 atoms, a mesh of 14×4×2 and strains of ±1.0%. Its lowest mode is 0.84i THz. At 300 K the two runs give the following.

| Run | α along a (10⁻⁶/K) | along b | along c | α volume | γ = αBV/Cv | Static B (GPa) | Cp (J/(K mol of atoms)) | Entropy (J/(K mol of atoms)) |
| --- | --- | --- | --- | --- | --- | --- | --- | --- |
| Main | 12.63 | 44.63 | 26.13 | 76.14 | 1.08 | 16.36 | 25.31 | 52.74 |
| Repeated | 11.94 | 45.72 | 23.20 | 73.13 | 1.05 | 16.46 | 25.16 | 52.32 |

The potential was tested against r²SCAN+rVV10 (with 2 of the cell's spins up and 2 down, and U = 1.80 eV on Mn, from the calculation of U) in a cell of 48 atoms of F3, at rest and with every atom moved at random by about 0.06 Å along each axis, one way and then the opposite way. The part of the forces that changes sign is harmonic, and the part that keeps its sign is anharmonic.

| Part | DFT's rms force (eV/Å) | The potential's over DFT's, by least squares | Rms miss |
| --- | --- | --- | --- |
| Harmonic | 0.2272 | 0.97 | 5% |
| Anharmonic | 0.0352 | 1.00 | 11% |

Scaling each set of constants to match DFT gives a further row. The expansion goes as the cubic constants over the square of the harmonic ones, γ as their plain ratio, B as the harmonic ones, and the entropy as −1.5R times their logarithm.

| Value | Source | Arithmetic | Change |
| --- | --- | --- | --- |
| Volume expansion, first order (10⁻⁶/K) | supercell, mesh and strain | 73.13 − 76.14 | −3.01 |
| Volume expansion, first order (10⁻⁶/K) | the overall force ratio to DFT | 76.14 × (0.97²/1.00 − 1) | −4.50 |
| Grüneisen parameter, αBV/Cv | supercell, mesh and strain | 1.05 − 1.08 | −0.03 |
| Grüneisen parameter, αBV/Cv | the overall force ratio to DFT | 1.08 × (0.97/1.00 − 1) | −0.03 |
| Cp (J/(K mol of atoms)) | supercell, mesh and strain | 25.16 − 25.31 | −0.15 |
| Cp (J/(K mol of atoms)) | the expansion's bar | 2 × 5.41/76.14 × 0.76, which is Cp − Cv | 0.11 |
| Vibrational entropy (J/(K mol of atoms)) | supercell, mesh and strain | 52.32 − 52.74 | −0.42 |
| Vibrational entropy (J/(K mol of atoms)) | the overall force ratio to DFT | 1.5R × ln 0.97 | −0.38 |
| Static bulk modulus (GPa) | supercell, mesh and strain | 16.46 − 16.36 | 0.10 |
| Static bulk modulus (GPa) | the overall force ratio to DFT | 16.36 × (1/0.97 − 1) | 0.51 |

A value's bar is the root of the sum of the squares of its changes, and at least one in the last place that is printed.

### The polymorph's values

| At 300 K | Value | Error bar | The bar covers |
| --- | --- | --- | --- |
| Volume expansion, first order (10⁻⁶/K) | 76.1 | ±5.4 | supercell, mesh and strain; the overall force ratio to DFT |
| Grüneisen parameter, αBV/Cv | 1.08 | ±0.04 | supercell, mesh and strain; the overall force ratio to DFT |
| Cp (J/(K mol of atoms)) | 25.31 | ±0.19 | supercell, mesh and strain; the expansion's bar |
| Vibrational entropy (J/(K mol of atoms)) | 52.74 | ±0.57 | supercell, mesh and strain; the overall force ratio to DFT |
| Static bulk modulus (GPa) | 16.4 | ±0.5 | supercell, mesh and strain; the overall force ratio to DFT |
| Cp (J/(g K)) | 0.221 | ±0.002 | supercell, mesh and strain; the expansion's bar |
| Debye temperature of the hot limit, from the mean square frequency (K) | 168 | not calculated | nothing |

The linear expansion of F3 at 300 K, to first order and in 10⁻⁶/K, is:

| Run | Along a | Along b | Along c | Least principal value | Middle | Greatest |
| --- | --- | --- | --- | --- | --- | --- |
| Main | 12.6 | 44.6 | 26.1 | 2.9 | 20.0 | 53.2 |
| Repeated with other settings | 11.9 | 45.7 | 23.2 | 3.3 | 16.1 | 53.7 |

As a test, six supercells were drawn from the harmonic phonons' own distribution of displacements, with zero-point motion. This is the rms force that the harmonic constants miss in them, as a share of the whole, at the first of 100, 300 and 600 K where it passes 40%. A large share need not shift an element's mean frequency much.

| T (K) | All atoms of F3 | Mn | Sr | Ag | I |
| --- | --- | --- | --- | --- | --- |
| 300 | 45% | 38% | 35% | 63% | 41% |

No bar covers anharmonicity beyond the quasi-harmonic level or the functional's error. The test against DFT enters only as overall ratios of the forces in a fixed cell, and strains nothing, so the potential's error can be far over these bars, most of all in the bulk modulus. For F3 the route over volume gave too little to compare with, so the expansion's bar lacks the two theories' difference, which may be its largest part. The potential has no spins, so magnetic order, its heat capacity and its coupling to the lattice are left out. In F3 45% of the rms force at 300 K isn't harmonic, so its values at that temperature and above are rough. No separate long-range electric term is added to the phonons, so the splitting of longitudinal from transverse optical modes is missing at Γ and rough near it. Values above room temperature assume that the phase survives.

## Thermal conductivity of the lattice of polymorph F3

The phonons here are calculated in the learned interatomic potential that was used for the structure search.

Phonons carry heat in two ways. Each mode travels as a particle until it is scattered, which gives κ = Σ c·v·v·τ/V from its heat capacity c, group velocity v and lifetime τ. Where branches lie closer together than their widths, heat also passes between them like a wave. That second part, the coherence, comes from the terms of the Green–Kubo formula that join two different branches at one wave vector, each weighted by a Lorentzian of their difference in frequency with the sum of their widths. It is negligible in simple crystals, but its share grows with temperature, and it can dominate in large or soft cells. Both need the modes' widths, and so the cubic part of the energy.

Polymorph F3's values are those of ordering F3-1 (P1, 48 atoms) alone. It stands for 100% of the weight at 300 K, which is its own and that of any other orderings that weren't calculated and are assigned to it. It is periodic, so disorder among the sites isn't included.

### Polymorph F3

The structure (48 atoms in the primitive cell) is at rest in the potential, and its harmonic constants come from a supercell of 240 atoms.

#### How anharmonic it is

Six supercells were drawn at each temperature from the harmonic phonons' own distribution of displacements, with zero-point motion and without modes under 0.3 THz. The measure is the rms of the force that the harmonic constants miss, over the rms of the whole force. Perturbation theory is taken here to be rough where that passes 0.4.

| T (K) | All atoms | Mn | Sr | Ag | I |
| --- | --- | --- | --- | --- | --- |
| 100 | 0.231 | 0.222 | 0.186 | 0.340 | 0.212 |
| 300 | 0.448 | 0.385 | 0.345 | 0.633 | 0.407 |
| 600 | 0.576 | 0.496 | 0.552 | 0.760 | 0.532 |

#### Third-order force constants

Each atom of the primitive cell was moved by ±0.03 Å along each axis, together with each atom within 6.81 Å of it, in a supercell of 192 atoms. That took 61,776 supercells. From the force F on a third atom, Φ = −[F(+,+) − F(+,−) − F(−,+) + F(−,−)]/(4h²), where h is the step. The constants were kept for the 29,400 ordered sets of three atoms, the first in the primitive cell, that all lie within that range of one another. They should not depend on the order of the three, and averaging over the orders changed them by 1.20%. They should also sum to zero over any one atom, since moving the whole crystal costs nothing. The cut-off breaks that rule slightly, and restoring it changed them by 2.08%.

#### Widths

A mode decays into two others, or merges with one, at a rate given by the golden rule, and its width is that rate over 2π. The sum runs over a mesh of 72 wave vectors, of which 38 are distinct, with tetrahedra for the conservation of energy. Natural isotopes add a width that doesn't depend on temperature. Widths here are full widths in THz, and a lifetime is τ = 1/(2π × width). These are the optical modes at Γ. The rule fails for a mode that is wider than its frequency, and overstates the isotopes' width in a flat branch. No separate long-range electric term is added to the phonons, so the splitting of longitudinal from transverse optical modes is missing at Γ and rough near it.

| Mode | THz | Width at 100 K | 300 K | 600 K | From isotopes | Lifetime at 300 K (ps) |
| --- | --- | --- | --- | --- | --- | --- |
| 4 | 0.29 | 0.0266 | 0.0830 | 0.1666 | 0.0000 | 1.92 |
| 5 | 0.34 | 0.0096 | 0.0299 | 0.0601 | 0.0000 | 5.32 |
| 6 | 0.36 | 0.0205 | 0.0632 | 0.1268 | 0.0000 | 2.52 |
| 7 | 0.42 | 0.0134 | 0.0416 | 0.0835 | 0.0000 | 3.83 |
| 8 | 0.43 | 0.0177 | 0.0548 | 0.1100 | 0.0000 | 2.90 |
| 9 | 0.47 | 0.0208 | 0.0646 | 0.1297 | 0.0000 | 2.46 |
| 10 | 0.51 | 0.0140 | 0.0436 | 0.0875 | 0.0000 | 3.65 |
| 11 | 0.53 | 0.0202 | 0.0630 | 0.1266 | 0.0000 | 2.52 |
| 12 | 0.58 | 0.0218 | 0.0679 | 0.1364 | 0.0000 | 2.34 |
| 13 | 0.60 | 0.0177 | 0.0557 | 0.1119 | 0.0000 | 2.86 |
| 14 | 0.62 | 0.0258 | 0.0802 | 0.1609 | 0.0000 | 1.98 |
| 15 | 0.67 | 0.0296 | 0.0912 | 0.1829 | 0.0000 | 1.74 |
| 16 | 0.70 | 0.0297 | 0.0928 | 0.1863 | 0.0000 | 1.72 |
| 17 | 0.71 | 0.0240 | 0.0744 | 0.1494 | 0.0000 | 2.14 |
| 18 | 0.75 | 0.0221 | 0.0687 | 0.1378 | 0.0000 | 2.32 |
| 19 | 0.79 | 0.0164 | 0.0523 | 0.1053 | 0.0000 | 3.04 |
| 20 | 0.80 | 0.0206 | 0.0648 | 0.1302 | 0.0000 | 2.45 |
| 21 | 0.82 | 0.0402 | 0.1245 | 0.2499 | 0.0000 | 1.28 |
| 22 | 0.86 | 0.0267 | 0.0851 | 0.1712 | 0.0001 | 1.87 |
| 23 | 0.88 | 0.0184 | 0.0576 | 0.1158 | 0.0000 | 2.76 |
| 24 | 0.93 | 0.0275 | 0.0863 | 0.1734 | 0.0000 | 1.84 |
| 25 | 0.97 | 0.0265 | 0.0834 | 0.1677 | 0.0000 | 1.91 |
| 26 | 0.97 | 0.0283 | 0.0887 | 0.1782 | 0.0001 | 1.79 |
| 27 | 1.01 | 0.0421 | 0.1317 | 0.2646 | 0.0000 | 1.21 |
| 28 | 1.01 | 0.0404 | 0.1261 | 0.2531 | 0.0000 | 1.26 |
| 29 | 1.02 | 0.0238 | 0.0762 | 0.1534 | 0.0000 | 2.09 |
| 30 | 1.07 | 0.0309 | 0.0972 | 0.1952 | 0.0000 | 1.64 |
| 31 | 1.09 | 0.0403 | 0.1250 | 0.2509 | 0.0000 | 1.27 |
| 32 | 1.11 | 0.0579 | 0.1791 | 0.3593 | 0.0000 | 0.889 |
| 33 | 1.14 | 0.0420 | 0.1312 | 0.2634 | 0.0000 | 1.21 |
| 34 | 1.16 | 0.0382 | 0.1192 | 0.2393 | 0.0000 | 1.34 |
| 35 | 1.22 | 0.0353 | 0.1098 | 0.2204 | 0.0000 | 1.45 |
| 36 | 1.23 | 0.1277 | 0.3926 | 0.7870 | 0.0000 | 0.405 |
| 37 | 1.25 | 0.0722 | 0.2229 | 0.4470 | 0.0000 | 0.714 |
| 38 | 1.26 | 0.0504 | 0.1575 | 0.3163 | 0.0000 | 1.01 |
| 39 | 1.32 | 0.0784 | 0.2401 | 0.4812 | 0.0000 | 0.663 |
| 40 | 1.34 | 0.0772 | 0.2361 | 0.4731 | 0.0000 | 0.674 |
| 41 | 1.39 | 0.1100 | 0.3366 | 0.6745 | 0.0000 | 0.473 |
| 42 | 1.42 | 0.0823 | 0.2523 | 0.5057 | 0.0000 | 0.631 |
| 43 | 1.43 | 0.0572 | 0.1769 | 0.3549 | 0.0000 | 0.899 |
| 44 | 1.45 | 0.0464 | 0.1436 | 0.2880 | 0.0000 | 1.11 |
| 45 | 1.51 | 0.0669 | 0.2069 | 0.4150 | 0.0000 | 0.769 |
| 46 | 1.55 | 0.0320 | 0.1003 | 0.2015 | 0.0000 | 1.59 |
| 47 | 1.57 | 0.0684 | 0.2112 | 0.4237 | 0.0000 | 0.753 |
| 48 | 1.59 | 0.0452 | 0.1396 | 0.2801 | 0.0000 | 1.14 |
| 49 | 1.61 | 0.0928 | 0.2856 | 0.5727 | 0.0000 | 0.557 |
| 50 | 1.64 | 0.0642 | 0.2010 | 0.4037 | 0.0000 | 0.792 |
| 51 | 1.68 | 0.0868 | 0.2681 | 0.5378 | 0.0000 | 0.594 |
| 52 | 1.71 | 0.0802 | 0.2482 | 0.4979 | 0.0000 | 0.641 |
| 53 | 1.75 | 0.0737 | 0.2289 | 0.4593 | 0.0000 | 0.695 |
| 54 | 1.77 | 0.0546 | 0.1707 | 0.3429 | 0.0000 | 0.932 |
| 55 | 1.81 | 0.0989 | 0.3068 | 0.6157 | 0.0000 | 0.519 |
| 56 | 1.82 | 0.1559 | 0.4783 | 0.9588 | 0.0000 | 0.333 |
| 57 | 1.84 | 0.0630 | 0.1947 | 0.3905 | 0.0000 | 0.818 |
| 58 | 1.88 | 0.0637 | 0.2018 | 0.4060 | 0.0000 | 0.788 |
| 59 | 1.89 | 0.0465 | 0.1472 | 0.2962 | 0.0000 | 1.08 |
| 60 | 1.91 | 0.0652 | 0.2049 | 0.4117 | 0.0000 | 0.777 |
| 61 | 1.96 | 0.0656 | 0.2046 | 0.4108 | 0.0000 | 0.778 |
| 62 | 1.97 | 0.0365 | 0.1157 | 0.2328 | 0.0000 | 1.38 |
| 63 | 1.98 | 0.0458 | 0.1446 | 0.2906 | 0.0000 | 1.10 |
| 64 | 1.99 | 0.0470 | 0.1492 | 0.3002 | 0.0000 | 1.07 |
| 65 | 2.01 | 0.0612 | 0.1915 | 0.3846 | 0.0000 | 0.831 |
| 66 | 2.07 | 0.0721 | 0.2218 | 0.4446 | 0.0000 | 0.718 |
| 67 | 2.07 | 0.0662 | 0.2042 | 0.4096 | 0.0000 | 0.779 |
| 68 | 2.10 | 0.0846 | 0.2621 | 0.5259 | 0.0000 | 0.607 |
| 69 | 2.12 | 0.0746 | 0.2315 | 0.4647 | 0.0000 | 0.687 |
| 70 | 2.13 | 0.0753 | 0.2336 | 0.4689 | 0.0000 | 0.681 |
| 71 | 2.16 | 0.0998 | 0.3043 | 0.6097 | 0.0000 | 0.523 |
| 72 | 2.19 | 0.0825 | 0.2534 | 0.5080 | 0.0000 | 0.628 |
| 73 | 2.22 | 0.1511 | 0.4589 | 0.9190 | 0.0001 | 0.347 |
| 74 | 2.24 | 0.0975 | 0.2976 | 0.5963 | 0.0000 | 0.535 |
| 75 | 2.26 | 0.0708 | 0.2180 | 0.4372 | 0.0000 | 0.730 |
| 76 | 2.27 | 0.0554 | 0.1712 | 0.3435 | 0.0000 | 0.929 |
| 77 | 2.30 | 0.0968 | 0.2956 | 0.5923 | 0.0000 | 0.538 |
| 78 | 2.34 | 0.0901 | 0.2740 | 0.5488 | 0.0000 | 0.581 |
| 79 | 2.37 | 0.0683 | 0.2080 | 0.4168 | 0.0000 | 0.765 |
| 80 | 2.40 | 0.1074 | 0.3271 | 0.6552 | 0.0000 | 0.487 |
| 81 | 2.41 | 0.1115 | 0.3369 | 0.6743 | 0.0000 | 0.472 |
| 82 | 2.46 | 0.0939 | 0.2875 | 0.5762 | 0.0000 | 0.554 |
| 83 | 2.48 | 0.1931 | 0.5839 | 1.1689 | 0.0002 | 0.272 |
| 84 | 2.53 | 0.2277 | 0.6844 | 1.3692 | 0.0001 | 0.232 |
| 85 | 2.62 | 0.1124 | 0.3368 | 0.6735 | 0.0000 | 0.473 |
| 86 | 2.62 | 0.1346 | 0.4046 | 0.8095 | 0.0001 | 0.393 |
| 87 | 2.70 | 0.0926 | 0.2801 | 0.5607 | 0.0000 | 0.568 |
| 88 | 2.72 | 0.1332 | 0.3991 | 0.7981 | 0.0001 | 0.399 |
| 89 | 2.75 | 0.0846 | 0.2546 | 0.5094 | 0.0000 | 0.625 |
| 90 | 2.84 | 0.1118 | 0.3334 | 0.6666 | 0.0000 | 0.477 |
| 91 | 2.84 | 0.1072 | 0.3237 | 0.6480 | 0.0004 | 0.491 |
| 92 | 2.86 | 0.1229 | 0.3716 | 0.7439 | 0.0000 | 0.428 |
| 93 | 2.88 | 0.1457 | 0.4363 | 0.8726 | 0.0001 | 0.365 |
| 94 | 2.89 | 0.1236 | 0.3710 | 0.7420 | 0.0000 | 0.429 |
| 95 | 2.93 | 0.1294 | 0.3900 | 0.7805 | 0.0001 | 0.408 |
| 96 | 2.97 | 0.1109 | 0.3369 | 0.6747 | 0.0004 | 0.472 |
| 97 | 2.99 | 0.1096 | 0.3286 | 0.6573 | 0.0002 | 0.484 |
| 98 | 3.04 | 0.1425 | 0.4235 | 0.8463 | 0.0004 | 0.375 |
| 99 | 3.06 | 0.1076 | 0.3242 | 0.6487 | 0.0003 | 0.490 |
| 100 | 3.11 | 0.1158 | 0.3464 | 0.6927 | 0.0002 | 0.459 |
| 101 | 3.12 | 0.0928 | 0.2814 | 0.5636 | 0.0003 | 0.565 |
| 102 | 3.13 | 0.1190 | 0.3568 | 0.7136 | 0.0002 | 0.446 |
| 103 | 3.20 | 0.1314 | 0.3940 | 0.7882 | 0.0001 | 0.404 |
| 104 | 3.23 | 0.1365 | 0.4070 | 0.8136 | 0.0005 | 0.391 |
| 105 | 3.24 | 0.1219 | 0.3644 | 0.7288 | 0.0001 | 0.437 |
| 106 | 3.27 | 0.1155 | 0.3480 | 0.6964 | 0.0001 | 0.457 |
| 107 | 3.31 | 0.0924 | 0.2771 | 0.5542 | 0.0003 | 0.574 |
| 108 | 3.33 | 0.1779 | 0.5275 | 1.0538 | 0.0000 | 0.302 |
| 109 | 3.35 | 0.1094 | 0.3257 | 0.6511 | 0.0001 | 0.488 |
| 110 | 3.40 | 0.0959 | 0.2842 | 0.5678 | 0.0002 | 0.560 |
| 111 | 3.42 | 0.1106 | 0.3308 | 0.6616 | 0.0000 | 0.481 |
| 112 | 3.43 | 0.0939 | 0.2805 | 0.5609 | 0.0002 | 0.567 |
| 113 | 3.45 | 0.1036 | 0.3060 | 0.6111 | 0.0002 | 0.520 |
| 114 | 3.48 | 0.0927 | 0.2743 | 0.5480 | 0.0002 | 0.580 |
| 115 | 3.48 | 0.0888 | 0.2614 | 0.5219 | 0.0004 | 0.608 |
| 116 | 3.54 | 0.0942 | 0.2806 | 0.5608 | 0.0003 | 0.567 |
| 117 | 3.54 | 0.1003 | 0.2989 | 0.5976 | 0.0002 | 0.532 |
| 118 | 3.60 | 0.0816 | 0.2376 | 0.4738 | 0.0003 | 0.669 |
| 119 | 3.66 | 0.0864 | 0.2515 | 0.5014 | 0.0004 | 0.632 |
| 120 | 3.68 | 0.0828 | 0.2419 | 0.4825 | 0.0004 | 0.657 |
| 121 | 3.70 | 0.0859 | 0.2512 | 0.5011 | 0.0005 | 0.633 |
| 122 | 3.72 | 0.0942 | 0.2740 | 0.5464 | 0.0006 | 0.579 |
| 123 | 3.75 | 0.0930 | 0.2694 | 0.5370 | 0.0009 | 0.589 |
| 124 | 3.79 | 0.0857 | 0.2500 | 0.4987 | 0.0006 | 0.635 |
| 125 | 3.79 | 0.1033 | 0.2979 | 0.5936 | 0.0011 | 0.532 |
| 126 | 3.83 | 0.0886 | 0.2590 | 0.5167 | 0.0002 | 0.614 |
| 127 | 3.88 | 0.0728 | 0.2119 | 0.4225 | 0.0010 | 0.748 |
| 128 | 3.91 | 0.1289 | 0.3787 | 0.7558 | 0.0002 | 0.420 |
| 129 | 3.98 | 0.0702 | 0.2020 | 0.4024 | 0.0006 | 0.786 |
| 130 | 4.04 | 0.1148 | 0.3307 | 0.6589 | 0.0012 | 0.479 |
| 131 | 4.05 | 0.1479 | 0.4258 | 0.8483 | 0.0013 | 0.373 |
| 132 | 4.18 | 0.1072 | 0.3079 | 0.6133 | 0.0002 | 0.516 |
| 133 | 4.22 | 0.1173 | 0.3368 | 0.6709 | 0.0001 | 0.472 |
| 134 | 4.25 | 0.1137 | 0.3283 | 0.6542 | 0.0001 | 0.485 |
| 135 | 4.38 | 0.1590 | 0.4544 | 0.9045 | 0.0005 | 0.350 |
| 136 | 4.40 | 0.1530 | 0.4370 | 0.8697 | 0.0001 | 0.364 |
| 137 | 4.63 | 0.1506 | 0.4278 | 0.8509 | 0.0000 | 0.372 |
| 138 | 4.70 | 0.1527 | 0.4309 | 0.8566 | 0.0000 | 0.369 |
| 139 | 4.82 | 0.1500 | 0.4232 | 0.8413 | 0.0000 | 0.376 |
| 140 | 5.23 | 0.1385 | 0.3794 | 0.7519 | 0.0000 | 0.419 |
| 141 | 5.25 | 0.0608 | 0.1660 | 0.3289 | 0.0000 | 0.959 |
| 142 | 5.34 | 0.1428 | 0.3899 | 0.7723 | 0.0000 | 0.408 |
| 143 | 5.63 | 0.1116 | 0.3018 | 0.5971 | 0.0000 | 0.527 |
| 144 | 5.79 | 0.0983 | 0.2646 | 0.5234 | 0.0000 | 0.601 |

Over the whole mesh at 300 K, with the branches numbered by frequency and the means weighted by heat capacity:

| Branch | Mean THz | Heat capacity (kJ/(m³ K)) | Mean speed (km/s) | Mean width (THz) | Particle conductivity (mW/(m K)) |
| --- | --- | --- | --- | --- | --- |
| 1 | 0.39 | 7.6 | 0.899 | 0.1447 | 4.8 |
| 2 | 0.47 | 8.0 | 0.572 | 0.0499 | 4.2 |
| 3 | 0.54 | 8.0 | 0.479 | 0.1148 | 2.2 |
| 4 | 0.58 | 8.2 | 0.450 | 0.1149 | 2.5 |
| 5 | 0.62 | 8.2 | 0.396 | 0.1126 | 1.5 |
| 6 | 0.65 | 8.2 | 0.383 | 0.0707 | 1.9 |
| 7 | 0.68 | 8.2 | 0.370 | 0.0960 | 1.2 |
| 8 | 0.71 | 8.2 | 0.357 | 0.0962 | 1.1 |
| 9 | 0.73 | 8.2 | 0.362 | 0.0806 | 1.2 |
| 10 | 0.75 | 8.2 | 0.363 | 0.0817 | 1.0 |
| 11 | 0.78 | 8.2 | 0.397 | 0.0832 | 1.3 |
| 12 | 0.81 | 8.1 | 0.370 | 0.0820 | 1.0 |
| 13 | 0.82 | 8.1 | 0.350 | 0.0906 | 1.0 |
| 14 | 0.85 | 8.1 | 0.389 | 0.0870 | 1.1 |
| 15 | 0.86 | 8.1 | 0.332 | 0.0812 | 0.8 |
| 16 | 0.88 | 8.1 | 0.328 | 0.0838 | 0.8 |
| 17 | 0.91 | 8.1 | 0.348 | 0.0758 | 1.0 |
| 18 | 0.93 | 8.1 | 0.351 | 0.0885 | 0.9 |
| 19 | 0.95 | 8.1 | 0.359 | 0.0905 | 1.0 |
| 20 | 0.97 | 8.1 | 0.325 | 0.0853 | 0.7 |
| 21 | 1.00 | 8.1 | 0.341 | 0.0987 | 0.7 |
| 22 | 1.02 | 8.1 | 0.309 | 0.1008 | 0.5 |
| 23 | 1.04 | 8.1 | 0.303 | 0.1141 | 0.4 |
| 24 | 1.07 | 8.1 | 0.295 | 0.1219 | 0.5 |
| 25 | 1.09 | 8.1 | 0.317 | 0.1226 | 0.5 |
| 26 | 1.11 | 8.1 | 0.299 | 0.1120 | 0.5 |
| 27 | 1.14 | 8.1 | 0.297 | 0.1168 | 0.5 |
| 28 | 1.16 | 8.1 | 0.293 | 0.1270 | 0.4 |
| 29 | 1.19 | 8.1 | 0.299 | 0.1269 | 0.4 |
| 30 | 1.21 | 8.1 | 0.310 | 0.1276 | 0.4 |
| 31 | 1.24 | 8.1 | 0.305 | 0.1391 | 0.4 |
| 32 | 1.26 | 8.1 | 0.264 | 0.1449 | 0.3 |
| 33 | 1.29 | 8.1 | 0.263 | 0.1524 | 0.3 |
| 34 | 1.31 | 8.1 | 0.256 | 0.1570 | 0.2 |
| 35 | 1.34 | 8.1 | 0.246 | 0.1561 | 0.2 |
| 36 | 1.36 | 8.1 | 0.249 | 0.1778 | 0.2 |
| 37 | 1.39 | 8.1 | 0.238 | 0.1862 | 0.2 |
| 38 | 1.41 | 8.1 | 0.254 | 0.1784 | 0.2 |
| 39 | 1.43 | 8.1 | 0.230 | 0.1940 | 0.1 |
| 40 | 1.46 | 8.1 | 0.228 | 0.1819 | 0.2 |
| 41 | 1.48 | 8.1 | 0.207 | 0.1867 | 0.1 |
| 42 | 1.51 | 8.1 | 0.225 | 0.2029 | 0.1 |
| 43 | 1.54 | 8.1 | 0.237 | 0.1808 | 0.2 |
| 44 | 1.56 | 8.1 | 0.234 | 0.1847 | 0.2 |
| 45 | 1.59 | 8.1 | 0.270 | 0.1829 | 0.2 |
| 46 | 1.62 | 8.1 | 0.256 | 0.1881 | 0.2 |
| 47 | 1.65 | 8.1 | 0.222 | 0.1977 | 0.1 |
| 48 | 1.68 | 8.1 | 0.265 | 0.1868 | 0.2 |
| 49 | 1.72 | 8.1 | 0.229 | 0.2082 | 0.2 |
| 50 | 1.75 | 8.1 | 0.199 | 0.1805 | 0.1 |
| 51 | 1.78 | 8.1 | 0.190 | 0.1802 | 0.1 |
| 52 | 1.81 | 8.1 | 0.220 | 0.2040 | 0.1 |
| 53 | 1.84 | 8.1 | 0.205 | 0.2023 | 0.2 |
| 54 | 1.87 | 8.1 | 0.203 | 0.2113 | 0.1 |
| 55 | 1.89 | 8.1 | 0.156 | 0.2627 | 0.1 |
| 56 | 1.91 | 8.1 | 0.175 | 0.2303 | 0.1 |
| 57 | 1.94 | 8.1 | 0.189 | 0.2130 | 0.1 |
| 58 | 1.96 | 8.1 | 0.166 | 0.1894 | 0.1 |
| 59 | 1.98 | 8.1 | 0.183 | 0.2154 | 0.1 |
| 60 | 2.00 | 8.1 | 0.182 | 0.2159 | 0.1 |
| 61 | 2.03 | 8.1 | 0.169 | 0.2059 | 0.1 |
| 62 | 2.05 | 8.1 | 0.173 | 0.2045 | 0.1 |
| 63 | 2.07 | 8.1 | 0.168 | 0.2254 | 0.1 |
| 64 | 2.09 | 8.1 | 0.180 | 0.2121 | 0.1 |
| 65 | 2.11 | 8.1 | 0.192 | 0.2231 | 0.1 |
| 66 | 2.13 | 8.1 | 0.163 | 0.2172 | 0.1 |
| 67 | 2.16 | 8.1 | 0.171 | 0.2264 | 0.1 |
| 68 | 2.19 | 8.1 | 0.195 | 0.2224 | 0.1 |
| 69 | 2.21 | 8.1 | 0.183 | 0.2401 | 0.1 |
| 70 | 2.23 | 8.1 | 0.204 | 0.2427 | 0.1 |
| 71 | 2.25 | 8.1 | 0.178 | 0.2651 | 0.1 |
| 72 | 2.27 | 8.1 | 0.229 | 0.2523 | 0.1 |
| 73 | 2.30 | 8.1 | 0.206 | 0.3369 | 0.1 |
| 74 | 2.33 | 8.1 | 0.191 | 0.3002 | 0.1 |
| 75 | 2.35 | 8.1 | 0.187 | 0.3207 | 0.1 |
| 76 | 2.37 | 8.1 | 0.188 | 0.2720 | 0.1 |
| 77 | 2.39 | 8.1 | 0.167 | 0.2657 | 0.1 |
| 78 | 2.42 | 8.1 | 0.178 | 0.2762 | 0.1 |
| 79 | 2.45 | 8.1 | 0.206 | 0.2732 | 0.1 |
| 80 | 2.48 | 8.1 | 0.220 | 0.3010 | 0.1 |
| 81 | 2.51 | 8.1 | 0.215 | 0.3225 | 0.1 |
| 82 | 2.54 | 8.1 | 0.183 | 0.3373 | 0.1 |
| 83 | 2.57 | 8.0 | 0.173 | 0.4179 | 0.0 |
| 84 | 2.61 | 8.0 | 0.178 | 0.3811 | 0.0 |
| 85 | 2.66 | 8.0 | 0.162 | 0.3330 | 0.0 |
| 86 | 2.68 | 8.0 | 0.155 | 0.3739 | 0.0 |
| 87 | 2.73 | 8.0 | 0.152 | 0.3981 | 0.0 |
| 88 | 2.75 | 8.0 | 0.127 | 0.3426 | 0.0 |
| 89 | 2.78 | 8.0 | 0.111 | 0.3147 | 0.0 |
| 90 | 2.80 | 8.0 | 0.128 | 0.3208 | 0.0 |
| 91 | 2.84 | 8.0 | 0.118 | 0.2831 | 0.0 |
| 92 | 2.88 | 8.0 | 0.167 | 0.3569 | 0.1 |
| 93 | 2.91 | 8.0 | 0.171 | 0.3653 | 0.0 |
| 94 | 2.95 | 8.0 | 0.152 | 0.3948 | 0.0 |
| 95 | 2.98 | 8.0 | 0.143 | 0.3347 | 0.0 |
| 96 | 3.00 | 8.0 | 0.139 | 0.3346 | 0.0 |
| 97 | 3.03 | 8.0 | 0.119 | 0.3517 | 0.0 |
| 98 | 3.06 | 8.0 | 0.128 | 0.3627 | 0.0 |
| 99 | 3.08 | 8.0 | 0.106 | 0.3397 | 0.0 |
| 100 | 3.10 | 8.0 | 0.087 | 0.3453 | 0.0 |
| 101 | 3.12 | 8.0 | 0.138 | 0.3586 | 0.0 |
| 102 | 3.15 | 8.0 | 0.121 | 0.3713 | 0.0 |
| 103 | 3.18 | 8.0 | 0.091 | 0.4062 | 0.0 |
| 104 | 3.21 | 8.0 | 0.111 | 0.3525 | 0.0 |
| 105 | 3.24 | 8.0 | 0.106 | 0.3153 | 0.0 |
| 106 | 3.27 | 8.0 | 0.144 | 0.3642 | 0.0 |
| 107 | 3.30 | 8.0 | 0.148 | 0.3288 | 0.0 |
| 108 | 3.32 | 8.0 | 0.155 | 0.3468 | 0.0 |
| 109 | 3.35 | 8.0 | 0.165 | 0.3633 | 0.0 |
| 110 | 3.37 | 8.0 | 0.197 | 0.3161 | 0.1 |
| 111 | 3.40 | 8.0 | 0.185 | 0.3422 | 0.1 |
| 112 | 3.42 | 8.0 | 0.192 | 0.3154 | 0.1 |
| 113 | 3.45 | 8.0 | 0.271 | 0.2805 | 0.2 |
| 114 | 3.47 | 8.0 | 0.265 | 0.3061 | 0.2 |
| 115 | 3.50 | 8.0 | 0.309 | 0.3086 | 0.3 |
| 116 | 3.53 | 7.9 | 0.366 | 0.2918 | 0.4 |
| 117 | 3.56 | 7.9 | 0.328 | 0.2730 | 0.3 |
| 118 | 3.60 | 7.9 | 0.221 | 0.2896 | 0.1 |
| 119 | 3.63 | 7.9 | 0.267 | 0.2688 | 0.2 |
| 120 | 3.67 | 7.9 | 0.256 | 0.2504 | 0.2 |
| 121 | 3.69 | 7.9 | 0.169 | 0.2629 | 0.1 |
| 122 | 3.74 | 7.9 | 0.321 | 0.2589 | 0.3 |
| 123 | 3.78 | 7.9 | 0.207 | 0.3034 | 0.1 |
| 124 | 3.82 | 7.9 | 0.220 | 0.3020 | 0.1 |
| 125 | 3.89 | 7.9 | 0.183 | 0.3681 | 0.1 |
| 126 | 3.92 | 7.9 | 0.154 | 0.4188 | 0.0 |
| 127 | 3.95 | 7.9 | 0.142 | 0.3281 | 0.0 |
| 128 | 3.98 | 7.9 | 0.159 | 0.3839 | 0.0 |
| 129 | 4.01 | 7.9 | 0.151 | 0.3803 | 0.0 |
| 130 | 4.04 | 7.9 | 0.174 | 0.3774 | 0.1 |
| 131 | 4.08 | 7.9 | 0.134 | 0.3920 | 0.0 |
| 132 | 4.15 | 7.9 | 0.275 | 0.3495 | 0.1 |
| 133 | 4.21 | 7.9 | 0.296 | 0.3494 | 0.2 |
| 134 | 4.25 | 7.9 | 0.371 | 0.3013 | 0.3 |
| 135 | 4.31 | 7.8 | 0.332 | 0.3270 | 0.2 |
| 136 | 4.37 | 7.8 | 0.237 | 0.4094 | 0.1 |
| 137 | 4.46 | 7.8 | 0.367 | 0.3934 | 0.2 |
| 138 | 4.53 | 7.8 | 0.345 | 0.4003 | 0.2 |
| 139 | 4.62 | 7.8 | 0.354 | 0.4793 | 0.1 |
| 140 | 5.11 | 7.7 | 0.167 | 0.3826 | 0.0 |
| 141 | 5.17 | 7.7 | 0.153 | 0.3319 | 0.0 |
| 142 | 5.22 | 7.7 | 0.153 | 0.1624 | 0.1 |
| 143 | 5.50 | 7.7 | 0.174 | 0.2870 | 0.1 |
| 144 | 5.64 | 7.6 | 0.180 | 0.2569 | 0.1 |

The heat capacity comes to 1.16 MJ/(m³ K), and the last column to 0.0486 W/(m K). The mean mode moves at 0.24 km/s and has a width of 0.25 THz, against a mean spacing between branches of 5.78/144 = 0.040 THz. Weighted by the particle conductivity, the median speed is 0.57 km/s, the median lifetime 2.0 ps and the median mean free path 1.1 nm.

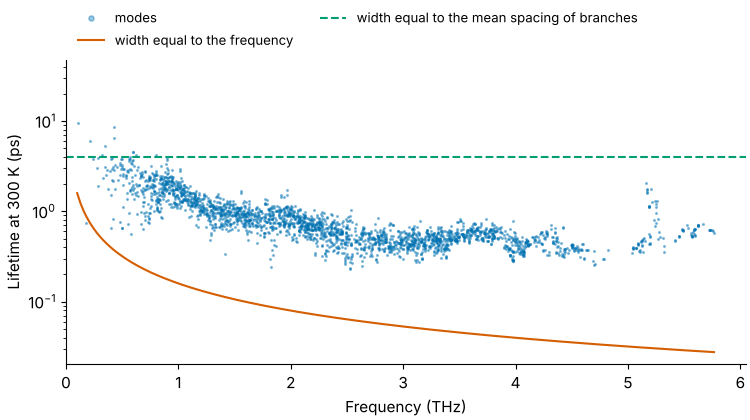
The lifetimes at 300 K of 2,500 modes of F3, picked at random from the mesh's distinct wave vectors. Modes below the dashed line overlap their neighbours, as do some above it where branches crowd. Below the solid line a mode would hardly oscillate, and 1 of those drawn lies there.

#### The conductivity

Conductivities are in W/(m K). x, y and z are the Cartesian axes in which the conventional cell's unit vectors are a = (1.000, 0.000, 0.000), b = (0.001, 1.000, 0.000), c = (0.027, 0.199, 0.980).

| T (K) | xx | yy | zz | yz | xz | xy | Mean as particles | Mean between branches | Mean in total | Width ÷ frequency, capped at 100%, mean by heat capacity |
| --- | --- | --- | --- | --- | --- | --- | --- | --- | --- | --- |
| 50 | 0.765 | 0.273 | 0.119 | 0.015 | −0.016 | −0.014 | 0.293 | 0.093 | 0.386 | 1.8% |
| 100 | 0.499 | 0.244 | 0.122 | 0.011 | −0.012 | −0.008 | 0.145 | 0.143 | 0.288 | 3.7% |
| 150 | 0.407 | 0.239 | 0.128 | 0.010 | −0.010 | −0.006 | 0.097 | 0.161 | 0.258 | 5.5% |
| 200 | 0.358 | 0.237 | 0.132 | 0.010 | −0.009 | −0.005 | 0.073 | 0.170 | 0.242 | 7.3% |
| 300 | 0.305 | 0.237 | 0.139 | 0.010 | −0.008 | −0.005 | 0.049 | 0.178 | 0.227 | 11.0% |
| 400 | 0.276 | 0.237 | 0.145 | 0.010 | −0.008 | −0.004 | 0.036 | 0.183 | 0.219 | 14.6% |
| 500 | 0.257 | 0.238 | 0.149 | 0.009 | −0.008 | −0.004 | 0.029 | 0.185 | 0.215 | 18.3% |
| 600 | 0.244 | 0.238 | 0.152 | 0.009 | −0.007 | −0.004 | 0.024 | 0.187 | 0.211 | 21.9% |
| 750 | 0.230 | 0.238 | 0.156 | 0.009 | −0.007 | −0.004 | 0.019 | 0.188 | 0.208 | 27.3% |
| 900 | 0.219 | 0.238 | 0.158 | 0.008 | −0.007 | −0.005 | 0.016 | 0.189 | 0.205 | 32.8% |

At 300 K the principal values are 0.138, 0.237 and 0.305, and the terms between branches give 79% of the mean. From 300 to 600 K the mean goes as T to the power −0.10, where particles with a classical heat capacity would give −1. The value at 50 K hangs on few modes, and is the least sure.

With the heat capacity C, the mean conductivity gives the diffusivity κ/C, which sets how fast a change of temperature spreads, and the effusivity √(κC), which sets how much heat a surface takes up.

| T (K) | κ (W/(m K)) | C (MJ/(m³ K)) | Diffusivity (mm²/s) | Effusivity (W √s/(m² K)) |
| --- | --- | --- | --- | --- |
| 100 | 0.288 | 1.03 | 0.279 | 540 |
| 300 | 0.227 | 1.16 | 0.196 | 510 |
| 600 | 0.211 | 1.17 | 0.181 | 500 |

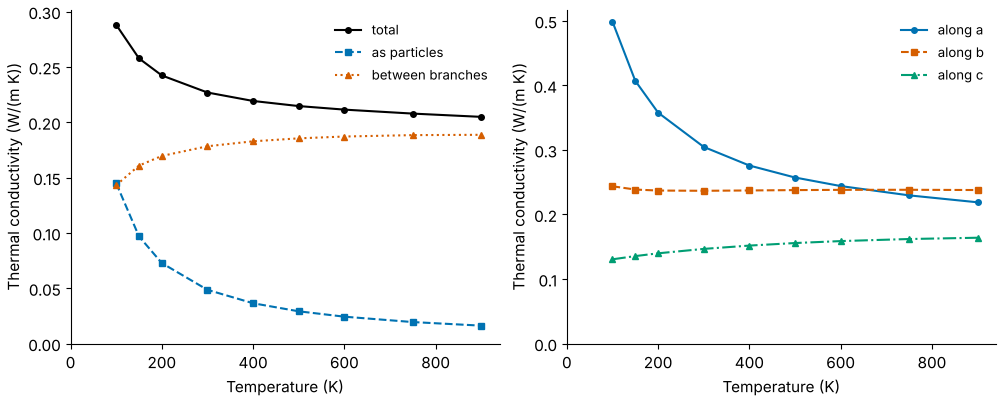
The lattice's thermal conductivity of F3, from the first run (on a mesh, with Lorentzian lines), as the mean over directions with its two parts (left), and in total along the conventional cell's axes (right).

#### Which phonons carry it

| Frequency (THz) | Particle conductivity at 300 K (mW/(m K)) |
| --- | --- |
| 0.00 to 0.29 | 3.5 |
| 0.29 to 0.58 | 14.3 |
| 0.58 to 0.87 | 10.6 |
| 0.87 to 1.16 | 6.9 |
| 1.16 to 1.45 | 3.0 |
| 1.45 to 1.74 | 1.9 |
| 1.74 to 2.03 | 1.2 |
| 2.03 to 2.31 | 1.1 |
| 2.31 to 2.60 | 0.7 |
| 2.60 to 2.89 | 0.3 |
| 2.89 to 3.18 | 0.3 |
| 3.18 to 3.47 | 0.6 |
| 3.47 to 3.76 | 1.8 |
| 3.76 to 4.05 | 0.6 |
| 4.05 to 4.34 | 0.8 |
| 4.34 to 4.63 | 0.6 |
| 4.63 to 4.92 | 0.1 |
| 4.92 to 5.21 | 0.1 |
| 5.21 to 5.50 | 0.1 |
| 5.50 to 5.79 | 0.1 |

| Mean free path up to (nm) | Share of the particle conductivity |
| --- | --- |
| 0.060 | 0.6% |
| 0.12 | 3.1% |
| 0.24 | 11.4% |
| 0.48 | 26.7% |
| 0.96 | 45.4% |
| 1.9 | 67.9% |
| 3.9 | 87.6% |
| 7.7 | 98.7% |

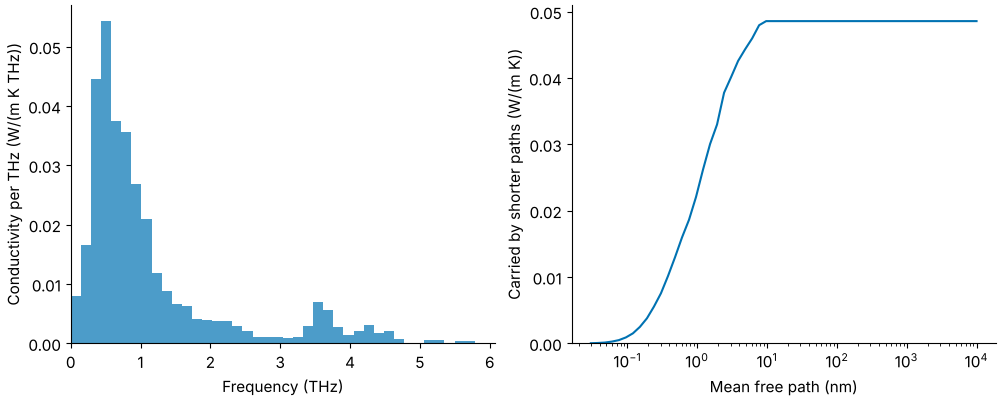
Which phonons of F3 carry the particle part of the conductivity at 300 K, by frequency (left) and accumulated over mean free path (right). Half of it comes from under 0.8 THz, and half from paths shorter than 1.1 nm.

Walls a distance L apart add a rate of about v/L to each mode. This is the mean conductivity with them, taking the terms between branches as unchanged, beside that of an isotopically pure crystal.

| T (K) | Large crystal | L = 10 nm | L = 30 nm | L = 100 nm | L = 1,000 nm | No isotopes |
| --- | --- | --- | --- | --- | --- | --- |
| 100 | 0.288 | 0.245 | 0.268 | 0.281 | 0.287 | 0.288 |
| 300 | 0.227 | 0.220 | 0.224 | 0.226 | 0.227 | 0.227 |
| 600 | 0.211 | 0.210 | 0.211 | 0.211 | 0.211 | 0.211 |

#### Convergence

At 300 K, as means over directions in W/(m K):

| Run | Wave vectors | Range of the constants (Å) | As particles | Between branches | Total |
| --- | --- | --- | --- | --- | --- |
| Main | 72 | 6.81 | 0.049 | 0.178 | 0.227 |
| Coarser mesh | 36 | 6.81 | 0.044 | 0.178 | 0.222 |
| Coarser mesh and shorter range | 36 | 5.59 | 0.045 | 0.178 | 0.223 |

The conductivity of F3 by mesh, at 300 K in W/(m K):

| Run | Wave vectors | Of those, on the line through Γ along the cell's longest repeat | Along that repeat | Along a | Along b | Along c | Mean | Largest share of the particle part in one mode and its images |
| --- | --- | --- | --- | --- | --- | --- | --- | --- |
| Main | 72 | 2 | 0.139 | 0.305 | 0.237 | 0.147 | 0.227 | 1% |
| Second run | 108 | 3 | 0.145 | 0.303 | 0.237 | 0.152 | 0.228 | 1% |

The bar below also uses the test against r²SCAN+rVV10 that was made for the thermal expansion, in which the potential's harmonic forces were 0.97 times DFT's, and its anharmonic ones 1.00 times.

The runs' differences give an error bar on the mean at 300 K. Where the finer mesh gives more, what a mesh misses is taken to go as its spacing. The particle part goes as the harmonic constants to the power 3.5, over the square of the cubic ones, and the coherence roughly as the root of the harmonic ones. Scaling each set to match DFT's forces gives the last two rows.

| Source | Arithmetic | Change (W/(m K)) |
| --- | --- | --- |
| Mesh, carried on to an endless one | (0.227 − 0.222)/(∛(72/36) − 1) | 0.019 |
| Range of the constants | 0.223 − 0.222 | 0.001 |
| The potential against DFT, in the particle part | 0.049 × (1.00²/0.97^3.5 − 1) | 0.006 |
| The potential against DFT, in the coherence | 0.178 × (1/√0.97 − 1) | 0.003 |

The root of the sum of their squares is 0.020 W/(m K).

A finite mesh misses the longest sound waves, and relaxation times treat collisions that keep the crystal momentum as if they resisted the flow. Both tend to make the value too low, and leaving out four-phonon scattering and defects makes it too high.

### The polymorph's values

At 300 K the mean is 0.227 ± 0.020 W/(m K). That bar is the mean's alone, and covers the mesh and the range of the third-order constants, and the potential's difference from DFT. It doesn't cover the harmonic supercell's size, four-phonon scattering, the shift of frequencies with temperature or defects, which may matter more.

At 300 K F3 conducts 0.305, 0.237 and 0.147 W/(m K) along its conventional axes a, b and c. Half of its particle part comes from mean free paths under 1.1 nm, and grains of 30 nm would bring the mean down to 0.224 W/(m K).

The main mesh of F3 misses the sound waves that run straight along the cell's longest repeat. It gives 0.139 W/(m K) that way at 300 K, against 0.145 on 108 wave vectors, which include them, and the mean goes from 0.227 to 0.228. A mesh that is fine along that line and coarse across it can overstate those waves instead. The bar doesn't cover this, and the anisotropy and the course with temperature in that direction are no surer than these differences. In F3 the modes' widths at 300 K average 11% of their frequencies, counting none as over 100%, and modes wider than their frequency hold 0.0% of the heat capacity. The theory takes the widths to be small, so the value is far rougher than its bar. The potential has no spins, so magnetic order, its heat capacity and its coupling to the lattice are left out. In F3 45% of the rms force at 300 K isn't harmonic, so its values at that temperature and above are rough. No separate long-range electric term is added to the phonons, so the splitting of longitudinal from transverse optical modes is missing at Γ and rough near it. The values are for a perfect crystal, and assume that the phase survives at each temperature.

Further known sources of error: the mesh of k-points or wave vectors.

## Inelastic neutron scattering of polymorph F3

The phonons here are calculated in the learned interatomic potential that was used for the structure search.

A neutron that creates a phonon loses that phonon's energy, so the scattering at each momentum transfer Q maps the spectrum. For one mode of angular frequency ω and eigenvector e, the strength is |Σ b·exp(−Q·U·Q/2)·(Q·e)/√m|²·(n + 1)·ħ/(2ω). Σ runs over the primitive cell's N atoms, b is the natural element's coherent scattering length in pymatgen's table, U the atom's mean square displacement, m its mass and n the mode's occupation. The dynamical matrix is taken at Q with the atoms' positions in its phases, so e already holds the phase factor through which the atoms interfere. S(Q, E) is the sum of the strengths in an energy bin, averaged over the directions of Q, and divided by N and by the bin's width. Modes under 0.1 THz are left out.

Polymorph F3's values are those of ordering F3-1 (P1, 48 atoms) alone. It stands for 100% of the weight at 300 K, which is its own and that of any other orderings that weren't calculated and are assigned to it. It is periodic, so disorder among the sites isn't included.

### Polymorph F3

The phonons are the learned potential's, from a supercell of 240 atoms. In each of 40 shells of Q, 0.25 1/Å thick, 100 vectors were drawn at random. The table gives S(Q, E) in thousandths of fm² per meV and atom, averaged over ranges of Q in 1/Å. Empty rows are skipped. Below the optical modes the scattering comes from few of the vectors, and is the least sure. Warming fills the low modes, but its thermal factor also weakens every one-phonon line, so the warm spectrum can lie under the cold one at high energies.

| Energy (meV) | 20 K, Q 0 to 2 | 20 K, Q 2 to 4 | 20 K, Q 4 to 6 | 20 K, Q 6 to 8 | 20 K, Q 8 to 10 | 300 K, Q 2 to 10 |
| --- | --- | --- | --- | --- | --- | --- |
| 0.0 to 0.6 | 1.4 | 13.5 | 55.5 | 101.2 | 133.9 | 229.1 |
| 0.6 to 1.2 | 8.7 | 81.6 | 157.5 | 330.8 | 404.8 | 704.7 |
| 1.2 to 1.9 | 7.9 | 69.1 | 186.2 | 318.1 | 442.8 | 570.4 |
| 1.9 to 2.5 | 12.0 | 100.6 | 260.3 | 468.3 | 673.7 | 680.6 |
| 2.5 to 3.1 | 13.4 | 119.2 | 302.7 | 540.5 | 778.9 | 678.0 |
| 3.1 to 3.7 | 12.0 | 121.3 | 306.8 | 538.0 | 765.6 | 634.3 |
| 3.7 to 4.3 | 10.5 | 109.3 | 273.5 | 491.6 | 694.6 | 541.7 |
| 4.3 to 5.0 | 7.7 | 81.8 | 214.3 | 384.5 | 545.2 | 404.0 |
| 5.0 to 5.6 | 7.4 | 67.5 | 171.7 | 314.3 | 473.2 | 325.3 |
| 5.6 to 6.2 | 7.5 | 57.4 | 143.9 | 273.1 | 407.6 | 268.9 |
| 6.2 to 6.8 | 6.6 | 49.8 | 124.5 | 231.9 | 326.7 | 214.7 |
| 6.8 to 7.5 | 5.0 | 36.2 | 90.3 | 159.1 | 234.0 | 147.8 |
| 7.5 to 8.1 | 6.5 | 40.2 | 104.3 | 181.0 | 268.7 | 163.2 |
| 8.1 to 8.7 | 6.2 | 40.5 | 104.2 | 182.6 | 273.4 | 160.9 |
| 8.7 to 9.3 | 6.1 | 38.0 | 99.7 | 183.5 | 272.2 | 143.2 |
| 9.3 to 9.9 | 5.0 | 32.1 | 83.7 | 139.7 | 218.1 | 111.0 |
| 9.9 to 10.6 | 4.4 | 26.8 | 68.3 | 123.5 | 185.2 | 86.6 |
| 10.6 to 11.2 | 3.2 | 19.7 | 50.3 | 87.4 | 128.1 | 57.6 |
| 11.2 to 11.8 | 4.3 | 24.9 | 64.9 | 115.8 | 166.7 | 71.0 |
| 11.8 to 12.4 | 3.6 | 20.0 | 49.6 | 90.0 | 134.9 | 54.5 |
| 12.4 to 13.0 | 4.8 | 27.3 | 68.6 | 127.7 | 181.5 | 73.3 |
| 13.0 to 13.7 | 3.7 | 23.3 | 60.8 | 106.0 | 154.2 | 58.8 |
| 13.7 to 14.3 | 3.9 | 23.1 | 62.4 | 110.5 | 159.0 | 60.3 |
| 14.3 to 14.9 | 3.2 | 18.2 | 49.1 | 89.6 | 132.9 | 46.3 |
| 14.9 to 15.5 | 3.5 | 19.4 | 50.9 | 88.9 | 132.8 | 46.7 |
| 15.5 to 16.1 | 2.9 | 14.9 | 36.7 | 67.1 | 98.5 | 34.0 |
| 16.1 to 16.8 | 3.2 | 17.3 | 43.2 | 73.3 | 113.3 | 34.5 |
| 16.8 to 17.4 | 1.9 | 11.3 | 28.4 | 48.3 | 70.6 | 24.4 |
| 17.4 to 18.0 | 1.6 | 10.4 | 26.7 | 44.5 | 71.3 | 24.3 |
| 18.0 to 18.6 | 1.3 | 8.1 | 18.8 | 35.7 | 54.1 | 16.6 |
| 18.6 to 19.3 | 0.7 | 3.8 | 11.7 | 21.6 | 29.2 | 9.6 |
| 19.3 to 19.9 | 0.2 | 1.0 | 2.2 | 4.9 | 6.8 | 1.6 |
| 19.9 to 20.5 | 0.0 | 0.0 | 0.2 | 0.1 | 0.3 | 0.1 |
| 20.5 to 21.1 | 0.2 | 2.1 | 5.6 | 9.9 | 14.6 | 5.0 |
| 21.1 to 21.7 | 0.7 | 4.3 | 11.7 | 20.7 | 31.5 | 9.3 |
| 21.7 to 22.4 | 0.1 | 0.8 | 1.8 | 3.5 | 5.7 | 1.6 |
| 22.4 to 23.0 | 0.1 | 1.7 | 4.7 | 8.1 | 12.8 | 4.1 |
| 23.0 to 23.6 | 0.2 | 2.3 | 6.1 | 10.7 | 16.7 | 5.3 |
| 23.6 to 24.2 | 0.0 | 0.5 | 1.2 | 2.4 | 4.3 | 1.1 |

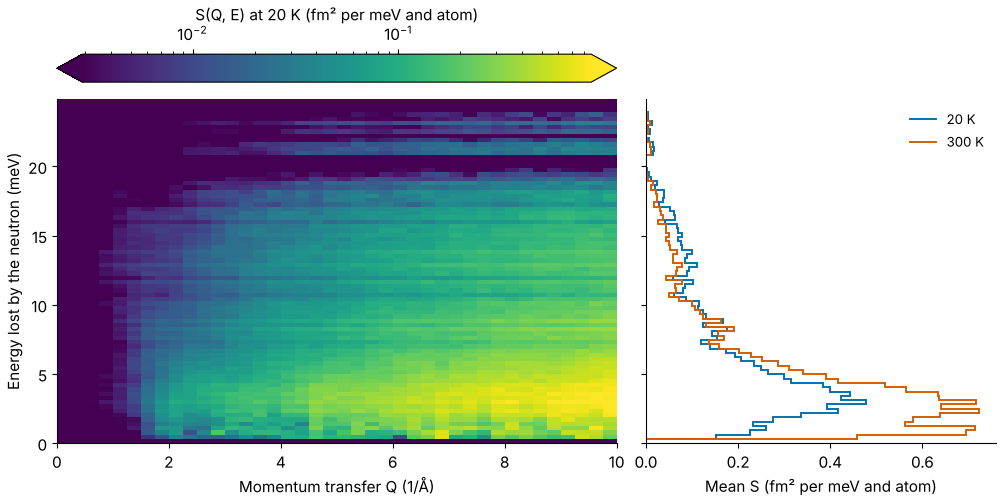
The coherent one-phonon scattering by a powder of F3 at 20 K (left, on a logarithmic scale), and its mean over Q from 2 to 10 1/Å at two temperatures (right). The speckle comes from sampling 100 vectors in each shell of Q.

These are the peaks of the mean spectrum at 20 K. A peak is a bin, 0.31 meV wide, that stands over three combined standard errors above the dip between it and any higher one. The search starts after the first bin that lies wholly above 0.1 THz, and at most the ten highest are listed.

| Energy (meV) | THz | S (fm² per meV and atom) | Standard error of S over ten batches of directions |
| --- | --- | --- | --- |
| 3.0 | 0.71 | 0.4768 | ±0.0090 |
| 3.6 | 0.86 | 0.4434 | ±0.0060 |
| 8.2 | 1.99 | 0.1762 | ±0.0022 |
| 8.9 | 2.14 | 0.1661 | ±0.0028 |
| 11.6 | 2.82 | 0.1014 | ±0.0014 |
| 12.9 | 3.12 | 0.1102 | ±0.0012 |
| 13.8 | 3.34 | 0.1003 | ±0.0014 |
| 15.1 | 3.64 | 0.0773 | ±0.0009 |
| 16.3 | 3.94 | 0.0637 | ±0.0013 |
| 17.9 | 4.32 | 0.0390 | ±0.0012 |

### Limits

As a test, six supercells were drawn from the harmonic phonons' own distribution of displacements, with zero-point motion. This is the rms force that the harmonic constants miss in them, as a share of the whole, at the first of 100, 300 and 600 K where it passes 40%. A large share need not shift an element's mean frequency much.

| T (K) | All atoms of F3 | Mn | Sr | Ag | I |
| --- | --- | --- | --- | --- | --- |
| 300 | 45% | 38% | 35% | 63% | 41% |

The bars cover the sampling alone. Incoherent scattering, absorption, scattering by several phonons and the modes' widths are left out, as is which Q and E an instrument can reach. In F3 45% of the rms force at 300 K isn't harmonic, so its values at that temperature and above are rough. No separate long-range electric term is added to the phonons, so the splitting of longitudinal from transverse optical modes is missing at Γ and rough near it. The potential has no spins, and magnetic scattering is left out.

## Powder patterns and thermal motion of polymorph F3

DFT here is VASP in r²SCAN+rVV10.

The phonons here are calculated in the learned interatomic potential that was used for the structure search.

A powder pattern is how a laboratory would recognise the phase. The lines' places follow from the cell by Bragg's law, λ = 2d sin θ, and their strengths from the structure factor F = Σ f·exp(−2π² g·U·g)·exp(2πi g·r), summed over the atoms. Here g is the reciprocal vector of length 1/d, r an atom's place, U its tensor of mean square displacements, and f its scattering strength. For X-rays f starts at the atomic number and falls with sin θ/λ, and for neutrons it's a fixed length, which doesn't grow with the atomic number. Both come from standard tables for neutral, natural atoms. The wavelength is set to λ = 1.5406 Å (copper Kα₁) throughout.

Polymorph F3's values are those of ordering F3-1 (P1, 48 atoms) alone. It stands for 100% of the weight at 300 K, which is its own and that of any other orderings that weren't calculated and are assigned to it. It is periodic, so disorder among the sites isn't included.

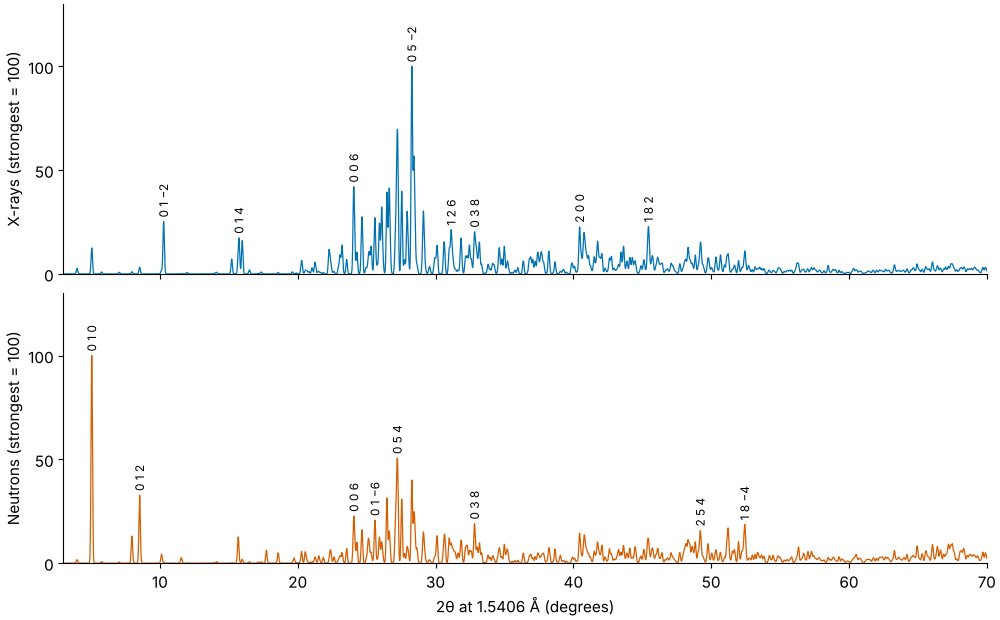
The calculated powder pattern of F3, for X-rays (top) and neutrons (bottom). Lines are given a full width of 0.12°, and some strong peaks are labelled, in the conventional cell of F3, by the reflection that adds the most at their top.

### Polymorph F3

DFT's static cell, in P1, has a = 4.439, b = 17.596 and c = 22.474 Å, with α = 79.0°, β = 88.4° and γ = 90.0°. The thermal strain comes from the learned potential's phonons in twelve strained cells. To first order it is the elastic compliance times Σ E·γ/V, where E is a mode's energy with its zero-point part, γ its Grüneisen tensor and V the volume. At 300 K that gives 0.40%, 1.36% and 0.80% along a, b and c. The cell then has a = 4.457, b = 17.835 and c = 22.653 Å, with α = 78.3°, β = 88.6° and γ = 89.9°, which is 2.4% larger in volume. The fractional coordinates are left as DFT's.

#### Thermal motion

An atom of mass m has U = Σ E·e·e*/(m·ω²), averaged over the mesh's wave vectors and summed over the branches, where E is a mode's energy with its zero-point part and e the atom's part of its eigenvector. These come from the learned potential's harmonic phonons, on a mesh of 20×4×4. A finite mesh misses a little of the longest waves' motion. At 300 K the distinct sites have the following, in Å², with B = 8π²U for the mean.

| Element and Wyckoff letter | x | y | z | Least U | Middle | Greatest | Mean U | B |
| --- | --- | --- | --- | --- | --- | --- | --- | --- |
| Mn a | 0.9544 | 0.4930 | 0.6341 | 0.0198 | 0.0227 | 0.0366 | 0.0264 | 2.08 |
| Mn a | 0.4217 | 0.6909 | 0.6364 | 0.0186 | 0.0246 | 0.0396 | 0.0276 | 2.18 |
| Mn a | 0.8308 | 0.5009 | 0.1414 | 0.0191 | 0.0251 | 0.0395 | 0.0279 | 2.20 |
| Mn a | 0.3449 | 0.6986 | 0.1424 | 0.0208 | 0.0221 | 0.0349 | 0.0260 | 2.05 |
| Sr a | 0.4515 | 0.2451 | 0.6448 | 0.0161 | 0.0277 | 0.0308 | 0.0249 | 1.96 |
| Sr a | 0.9447 | 0.9319 | 0.6463 | 0.0162 | 0.0296 | 0.0438 | 0.0298 | 2.36 |
| Sr a | 0.3521 | 0.2585 | 0.1343 | 0.0158 | 0.0268 | 0.0390 | 0.0272 | 2.15 |
| Sr a | 0.8560 | 0.9442 | 0.1328 | 0.0152 | 0.0291 | 0.0353 | 0.0265 | 2.10 |
| Ag a | 0.5252 | 0.0450 | 0.8237 | 0.0401 | 0.0562 | 0.1450 | 0.0804 | 6.35 |
| Ag a | 0.0292 | 0.1478 | 0.9557 | 0.0386 | 0.0544 | 0.0830 | 0.0587 | 4.63 |
| Ag a | 0.6650 | 0.4197 | 0.9605 | 0.0269 | 0.0496 | 0.0964 | 0.0577 | 4.55 |
| Ag a | 0.1858 | 0.7724 | 0.8187 | 0.0284 | 0.0515 | 0.0880 | 0.0560 | 4.42 |
| Ag a | 0.3193 | 0.1210 | 0.2942 | 0.0371 | 0.0411 | 0.0672 | 0.0485 | 3.83 |
| Ag a | 0.8389 | 0.1930 | 0.4293 | 0.0359 | 0.0407 | 0.0528 | 0.0431 | 3.40 |
| Ag a | 0.2723 | 0.3929 | 0.4540 | 0.0342 | 0.0388 | 0.0756 | 0.0495 | 3.91 |
| Ag a | 0.0484 | 0.7947 | 0.3216 | 0.0349 | 0.0423 | 0.0762 | 0.0511 | 4.04 |
| I a | 0.4313 | 0.9179 | 0.7571 | 0.0264 | 0.0271 | 0.0286 | 0.0274 | 2.16 |
| I a | 0.9513 | 0.1180 | 0.7233 | 0.0225 | 0.0253 | 0.0429 | 0.0302 | 2.39 |
| I a | 0.0369 | 0.5120 | 0.8740 | 0.0296 | 0.0490 | 0.0583 | 0.0456 | 3.60 |
| I a | 0.4566 | 0.0687 | 0.5881 | 0.0172 | 0.0219 | 0.0308 | 0.0233 | 1.84 |
| I a | 0.9336 | 0.3453 | 0.7092 | 0.0189 | 0.0226 | 0.0276 | 0.0230 | 1.82 |
| I a | 0.4505 | 0.4480 | 0.5614 | 0.0196 | 0.0215 | 0.0348 | 0.0253 | 2.00 |
| I a | 0.3094 | 0.3638 | 0.8673 | 0.0254 | 0.0292 | 0.0674 | 0.0406 | 3.21 |
| I a | 0.9645 | 0.2623 | 0.5313 | 0.0212 | 0.0238 | 0.0267 | 0.0239 | 1.89 |
| I a | 0.4437 | 0.5406 | 0.7077 | 0.0185 | 0.0209 | 0.0243 | 0.0212 | 1.68 |
| I a | 0.9492 | 0.6468 | 0.5627 | 0.0199 | 0.0216 | 0.0259 | 0.0225 | 1.77 |
| I a | 0.5391 | 0.6780 | 0.9029 | 0.0335 | 0.0470 | 0.0638 | 0.0481 | 3.80 |
| I a | 0.5316 | 0.1975 | 0.8705 | 0.0312 | 0.0349 | 0.0536 | 0.0399 | 3.15 |
| I a | 0.9309 | 0.7332 | 0.7154 | 0.0197 | 0.0233 | 0.0316 | 0.0248 | 1.96 |
| I a | 0.4473 | 0.8428 | 0.5705 | 0.0174 | 0.0253 | 0.0356 | 0.0261 | 2.06 |
| I a | 0.0074 | 0.9933 | 0.9112 | 0.0351 | 0.0469 | 0.0632 | 0.0484 | 3.82 |
| I a | 0.8050 | 0.8263 | 0.9123 | 0.0253 | 0.0328 | 0.0661 | 0.0414 | 3.27 |
| I a | 0.3433 | 0.9262 | 0.2427 | 0.0202 | 0.0233 | 0.0295 | 0.0243 | 1.92 |
| I a | 0.8247 | 0.1248 | 0.2080 | 0.0203 | 0.0207 | 0.0309 | 0.0239 | 1.89 |
| I a | 0.7873 | 0.4393 | 0.3759 | 0.0314 | 0.0387 | 0.0456 | 0.0386 | 3.05 |
| I a | 0.3570 | 0.0771 | 0.0649 | 0.0212 | 0.0236 | 0.0371 | 0.0273 | 2.15 |
| I a | 0.8462 | 0.3498 | 0.2070 | 0.0186 | 0.0231 | 0.0305 | 0.0241 | 1.90 |
| I a | 0.3649 | 0.4579 | 0.0624 | 0.0203 | 0.0227 | 0.0292 | 0.0241 | 1.90 |
| I a | 0.7947 | 0.0311 | 0.4711 | 0.0246 | 0.0272 | 0.0357 | 0.0292 | 2.30 |
| I a | 0.8722 | 0.2725 | 0.0240 | 0.0247 | 0.0255 | 0.0277 | 0.0260 | 2.05 |
| I a | 0.3338 | 0.5452 | 0.2148 | 0.0202 | 0.0212 | 0.0259 | 0.0224 | 1.77 |
| I a | 0.8667 | 0.6505 | 0.0694 | 0.0188 | 0.0212 | 0.0242 | 0.0214 | 1.69 |
| I a | 0.6635 | 0.5985 | 0.3894 | 0.0275 | 0.0339 | 0.0548 | 0.0387 | 3.06 |
| I a | 0.3509 | 0.2431 | 0.3553 | 0.0294 | 0.0338 | 0.0402 | 0.0345 | 2.72 |
| I a | 0.8459 | 0.7426 | 0.2150 | 0.0199 | 0.0213 | 0.0300 | 0.0237 | 1.87 |
| I a | 0.3639 | 0.8467 | 0.0667 | 0.0205 | 0.0220 | 0.0287 | 0.0237 | 1.87 |
| I a | 0.0764 | 0.9834 | 0.3703 | 0.0263 | 0.0341 | 0.0443 | 0.0349 | 2.76 |
| I a | 0.5321 | 0.7595 | 0.4015 | 0.0313 | 0.0425 | 0.0481 | 0.0406 | 3.21 |

| T (K) | Mean U of Mn | Mean U of Sr | Mean U of Ag | Mean U of I |
| --- | --- | --- | --- | --- |
| 0 | 0.0033 | 0.0026 | 0.0037 | 0.0024 |
| 100 | 0.0096 | 0.0094 | 0.0189 | 0.0104 |
| 200 | 0.0182 | 0.0182 | 0.0372 | 0.0203 |
| 300 | 0.0270 | 0.0271 | 0.0556 | 0.0303 |
| 400 | 0.0358 | 0.0361 | 0.0741 | 0.0403 |
| 600 | 0.0535 | 0.0540 | 0.1110 | 0.0604 |
| 900 | 0.0802 | 0.0809 | 0.1665 | 0.0906 |

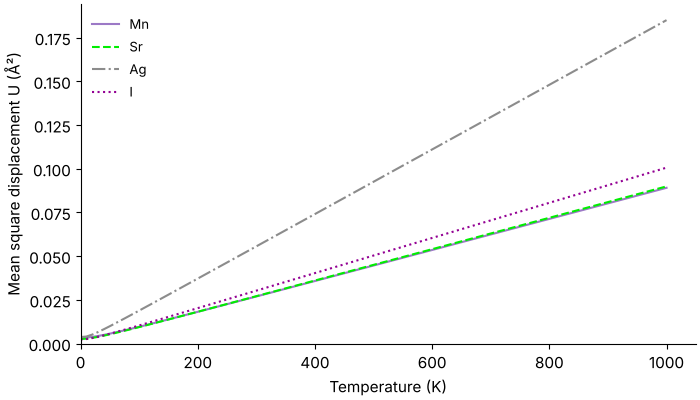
The harmonic mean square displacement along one direction in F3, averaged over directions and over each element's atoms. What remains at 0 K is zero-point motion.

#### The strongest X-ray line, worked through

For 0 5 −2, d = 3.1534 Å, so 2θ = 28.28° and sin θ/λ = 0.1586 per Å. Each element's sum is over its atoms in the calculated cell of 48, and holds their phases and thermal factors.

| Element | f (electrons) | Sum, real part | Imaginary part |
| --- | --- | --- | --- |
| Mn | 20.45 | 1.134 | 3.653 |
| Sr | 31.78 | 0.265 | 0.733 |
| Ag | 40.65 | 2.235 | 2.304 |
| I | 45.11 | 5.751 | 20.112 |

Adding f times each sum gives |F| = 1163.3 electrons. The line's strength is |F|² times the number of equivalent reflections, 2, times the Lorentz and polarisation factor (1 + cos²2θ)/(sin²θ·cos θ) = 30.7. Neutrons have the same form without the factor 1 + cos²2θ.

#### Lines

From 2θ = 3.1° to 70°, 479 distinct reflections reach 1% of the strongest for X-rays or for neutrons. These are the 150 strongest. Reflections that overlap are listed apart.

| h k l | d (Å) | 2θ (°) | Equivalents | X-ray F (electrons) | X-ray strength (strongest = 100) | Neutron F (fm) | Neutron strength (strongest = 100) |
| --- | --- | --- | --- | --- | --- | --- | --- |
| 0 1 0 | 17.4648 | 5.06 | 2 | 73.6 | 13.4 | 37.3 | 100.0 |
| 0 0 2 | 11.0883 | 7.97 | 2 | 34.0 | 1.1 | 21.2 | 13.1 |
| 0 1 2 | 10.3591 | 8.53 | 2 | 63.9 | 3.5 | 35.9 | 32.8 |
| 0 2 0 | 8.7324 | 10.12 | 2 | 28.3 | 0.5 | 14.9 | 4.0 |
| 0 1 −2 | 8.6050 | 10.27 | 2 | 213.1 | 27.0 | 4.6 | 0.4 |
| 0 3 0 | 5.8216 | 15.21 | 2 | 169.2 | 7.7 | 4.8 | 0.2 |
| 0 3 2 | 5.6469 | 15.68 | 2 | 161.6 | 6.6 | 40.6 | 12.5 |
| 0 1 4 | 5.6232 | 15.75 | 2 | 247.3 | 15.3 | 5.8 | 0.3 |
| 0 0 4 | 5.5441 | 15.97 | 2 | 265.8 | 17.1 | 15.9 | 1.8 |
| 0 1 −4 | 5.0001 | 17.72 | 2 | 8.0 | 0.0 | 32.3 | 6.2 |
| 0 3 −2 | 4.7717 | 18.58 | 2 | 67.4 | 0.8 | 30.2 | 5.0 |
| 0 4 2 | 4.3762 | 20.28 | 2 | 186.0 | 5.1 | 34.5 | 5.5 |
| 1 −1 0 | 4.3208 | 20.54 | 2 | 65.1 | 0.6 | 31.0 | 4.3 |
| 1 −1 2 | 3.9898 | 22.26 | 2 | 294.0 | 10.6 | 12.4 | 0.6 |
| 1 −2 0 | 3.9742 | 22.35 | 2 | 184.8 | 4.1 | 33.7 | 4.3 |
| 1 1 3 | 3.8508 | 23.08 | 2 | 274.3 | 8.5 | 29.7 | 3.1 |
| 0 4 4 | 3.8280 | 23.22 | 2 | 348.0 | 13.6 | 36.8 | 4.8 |
| −1 1 3 | 3.7747 | 23.55 | 2 | 251.6 | 6.9 | 36.3 | 4.5 |
| 0 0 6 | 3.6961 | 24.06 | 2 | 613.0 | 39.1 | 73.6 | 17.9 |
| 1 −1 3 | 3.6873 | 24.12 | 2 | 295.8 | 9.0 | 44.9 | 6.6 |
| 0 3 −4 | 3.6613 | 24.29 | 2 | 134.5 | 1.8 | 34.4 | 3.8 |
| 1 −2 2 | 3.6597 | 24.30 | 2 | 293.6 | 8.8 | 42.5 | 5.8 |
| 1 1 −3 | 3.6124 | 24.62 | 2 | 267.5 | 7.1 | 36.8 | 4.3 |
| −1 2 3 | 3.6086 | 24.65 | 2 | 248.5 | 6.1 | 25.3 | 2.0 |
| 1 2 −2 | 3.6050 | 24.68 | 2 | 435.9 | 18.7 | 60.0 | 11.3 |
| 1 −3 0 | 3.5439 | 25.11 | 2 | 154.5 | 2.3 | 39.8 | 4.8 |
| 0 5 2 | 3.5437 | 25.11 | 2 | 182.5 | 3.2 | 37.4 | 4.2 |
| 1 3 0 | 3.5326 | 25.19 | 2 | 220.0 | 4.6 | 45.4 | 6.2 |
| 1 1 4 | 3.5325 | 25.19 | 2 | 228.2 | 4.9 | 17.1 | 0.9 |
| 1 0 4 | 3.5145 | 25.32 | 2 | 327.3 | 10.0 | 39.3 | 4.6 |
| 1 3 2 | 3.5133 | 25.33 | 2 | 207.4 | 4.0 | 12.6 | 0.5 |
| −1 3 2 | 3.4826 | 25.56 | 2 | 261.1 | 6.2 | 12.4 | 0.5 |
| 0 1 −6 | 3.4761 | 25.61 | 2 | 516.1 | 24.3 | 82.9 | 20.1 |
| 1 0 −4 | 3.4331 | 25.93 | 2 | 530.3 | 25.0 | 64.5 | 11.9 |
| 1 3 −1 | 3.4141 | 26.08 | 2 | 212.7 | 4.0 | 28.7 | 2.3 |
| 1 2 4 | 3.4125 | 26.09 | 2 | 574.6 | 28.9 | 50.8 | 7.3 |
| 1 −2 3 | 3.4013 | 26.18 | 2 | 276.0 | 6.6 | 32.6 | 3.0 |
| 1 −1 4 | 3.3645 | 26.47 | 2 | 701.2 | 41.8 | 106.8 | 31.3 |
| 0 5 −1 | 3.3477 | 26.61 | 2 | 219.3 | 4.0 | 25.0 | 1.7 |
| −1 2 4 | 3.3442 | 26.63 | 2 | 651.0 | 35.6 | 64.1 | 11.2 |
| 1 2 −3 | 3.3391 | 26.68 | 2 | 219.4 | 4.0 | 32.8 | 2.9 |
| −1 3 3 | 3.3341 | 26.72 | 2 | 295.8 | 7.3 | 26.5 | 1.9 |
| 1 1 −4 | 3.2898 | 27.08 | 2 | 438.7 | 15.6 | 74.9 | 14.7 |
| 1 −3 2 | 3.2780 | 27.18 | 2 | 693.6 | 38.7 | 104.6 | 28.5 |
| 0 5 4 | 3.2692 | 27.26 | 2 | 839.8 | 56.4 | 118.6 | 36.5 |
| 1 3 −2 | 3.2357 | 27.54 | 2 | 688.4 | 37.0 | 105.4 | 28.2 |
| 0 1 7 | 3.2345 | 27.56 | 2 | 266.5 | 5.5 | 32.4 | 2.7 |
| 1 1 5 | 3.2123 | 27.75 | 2 | 307.1 | 7.3 | 42.9 | 4.6 |
| 1 3 4 | 3.1917 | 27.93 | 2 | 622.0 | 29.3 | 51.3 | 6.5 |
| 1 0 5 | 3.1818 | 28.02 | 2 | 328.2 | 8.1 | 41.8 | 4.3 |
| 0 5 −2 | 3.1534 | 28.28 | 2 | 1163.3 | 100.0 | 118.7 | 34.1 |
| −1 3 4 | 3.1382 | 28.42 | 2 | 667.8 | 32.6 | 58.4 | 8.2 |
| −1 1 5 | 3.1374 | 28.43 | 2 | 371.6 | 10.1 | 43.1 | 4.5 |
| 1 2 5 | 3.1374 | 28.43 | 2 | 311.6 | 7.1 | 39.9 | 3.8 |
| 1 4 2 | 3.1318 | 28.48 | 2 | 371.7 | 10.1 | 65.5 | 10.2 |
| 1 −2 4 | 3.1268 | 28.52 | 2 | 397.5 | 11.5 | 39.3 | 3.7 |
| −1 4 2 | 3.1126 | 28.66 | 2 | 243.7 | 4.3 | 47.8 | 5.4 |
| 1 2 −4 | 3.0642 | 29.12 | 2 | 635.7 | 28.0 | 74.0 | 12.6 |
| 1 −1 5 | 3.0542 | 29.22 | 2 | 232.6 | 3.7 | 35.0 | 2.8 |
| 1 1 −5 | 2.9850 | 29.91 | 2 | 293.2 | 5.6 | 31.1 | 2.1 |
| 1 3 5 | 2.9769 | 29.99 | 2 | 297.4 | 5.8 | 32.7 | 2.3 |
| 0 6 2 | 2.9670 | 30.10 | 2 | 237.2 | 3.6 | 56.0 | 6.7 |
| 0 6 1 | 2.9646 | 30.12 | 2 | 413.7 | 11.1 | 55.7 | 6.7 |
| 0 6 3 | 2.9175 | 30.62 | 2 | 444.5 | 12.3 | 51.2 | 5.5 |
| 1 1 6 | 2.9143 | 30.65 | 2 | 205.7 | 2.6 | 43.0 | 3.8 |
| 0 6 0 | 2.9108 | 30.69 | 2 | 114.0 | 0.8 | 45.4 | 4.3 |
| −1 4 4 | 2.8841 | 30.98 | 2 | 402.3 | 9.8 | 69.4 | 9.8 |
| 1 0 6 | 2.8789 | 31.04 | 2 | 281.5 | 4.8 | 35.2 | 2.5 |
| 1 2 6 | 2.8703 | 31.13 | 2 | 586.0 | 20.7 | 61.2 | 7.6 |
| 1 −2 5 | 2.8608 | 31.24 | 2 | 350.2 | 7.3 | 48.0 | 4.6 |
| −1 2 6 | 2.8075 | 31.85 | 2 | 472.8 | 12.8 | 49.3 | 4.7 |
| 1 3 −4 | 2.8042 | 31.89 | 2 | 219.7 | 2.8 | 50.9 | 5.0 |
| 1 5 2 | 2.7793 | 32.18 | 2 | 340.1 | 6.5 | 51.6 | 5.0 |
| 0 0 8 | 2.7721 | 32.27 | 2 | 233.8 | 3.0 | 44.1 | 3.7 |
| −1 5 2 | 2.7677 | 32.32 | 2 | 342.3 | 6.5 | 49.8 | 4.7 |
| 1 3 6 | 2.7568 | 32.45 | 2 | 467.2 | 12.0 | 37.1 | 2.6 |
| 1 5 0 | 2.7445 | 32.60 | 2 | 362.0 | 7.1 | 53.8 | 5.4 |
| 0 3 8 | 2.7265 | 32.82 | 2 | 551.0 | 16.3 | 91.5 | 15.3 |
| −1 4 5 | 2.7235 | 32.86 | 2 | 288.2 | 4.4 | 46.1 | 3.9 |
| 0 5 −4 | 2.7174 | 32.94 | 2 | 400.7 | 8.6 | 28.0 | 1.4 |
| 1 1 −6 | 2.7104 | 33.02 | 2 | 326.3 | 5.6 | 60.6 | 6.6 |
| −1 3 6 | 2.7027 | 33.12 | 2 | 296.8 | 4.6 | 22.9 | 0.9 |
| 0 6 5 | 2.6972 | 33.19 | 2 | 521.9 | 14.3 | 72.1 | 9.3 |
| 1 −5 1 | 2.6852 | 33.34 | 2 | 291.3 | 4.4 | 41.8 | 3.1 |
| 1 −2 6 | 2.6157 | 34.25 | 2 | 282.8 | 3.9 | 26.0 | 1.1 |
| 0 4 8 | 2.5898 | 34.61 | 2 | 399.4 | 7.6 | 40.1 | 2.7 |
| 0 4 −6 | 2.5753 | 34.81 | 2 | 396.7 | 7.4 | 42.3 | 2.9 |
| 1 2 −6 | 2.5622 | 34.99 | 2 | 450.2 | 9.5 | 55.7 | 5.0 |
| 1 5 −2 | 2.5622 | 34.99 | 2 | 312.0 | 4.5 | 49.4 | 4.0 |
| 1 −6 0 | 2.4406 | 36.80 | 2 | 397.3 | 6.6 | 42.2 | 2.6 |
| 1 6 0 | 2.4332 | 36.91 | 2 | 412.0 | 7.0 | 50.4 | 3.7 |
| 0 5 8 | 2.4237 | 37.06 | 2 | 369.1 | 5.6 | 30.9 | 1.4 |
| 1 2 8 | 2.4031 | 37.39 | 2 | 444.7 | 8.0 | 46.9 | 3.2 |
| 0 6 7 | 2.3994 | 37.45 | 2 | 339.7 | 4.6 | 38.9 | 2.2 |
| 1 3 −6 | 2.3899 | 37.61 | 2 | 353.2 | 5.0 | 32.8 | 1.5 |
| 0 6 −4 | 2.3858 | 37.67 | 2 | 381.5 | 5.8 | 23.4 | 0.8 |
| −1 4 7 | 2.3822 | 37.73 | 2 | 307.7 | 3.7 | 33.0 | 1.5 |
| −1 2 8 | 2.3532 | 38.22 | 2 | 544.3 | 11.4 | 67.7 | 6.3 |
| 0 3 −8 | 2.3265 | 38.67 | 2 | 403.1 | 6.1 | 70.2 | 6.7 |
| 2 0 0 | 2.2278 | 40.46 | 2 | 733.2 | 18.2 | 86.8 | 9.4 |
| 2 0 1 | 2.2220 | 40.57 | 2 | 461.4 | 7.2 | 54.2 | 3.7 |
| 1 7 2 | 2.2134 | 40.73 | 2 | 493.2 | 8.1 | 49.4 | 3.0 |
| 2 0 −1 | 2.2114 | 40.77 | 2 | 469.3 | 7.3 | 56.8 | 4.0 |
| −1 7 1 | 2.2053 | 40.89 | 2 | 369.1 | 4.5 | 45.4 | 2.5 |
| 1 −2 8 | 2.2016 | 40.96 | 2 | 362.2 | 4.3 | 39.9 | 1.9 |
| 2 0 2 | 2.1944 | 41.10 | 2 | 500.8 | 8.2 | 56.4 | 3.9 |
| 2 0 −2 | 2.1741 | 41.50 | 2 | 457.0 | 6.7 | 54.4 | 3.5 |
| 0 4 10 | 2.1621 | 41.74 | 2 | 605.7 | 11.6 | 75.7 | 6.8 |
| 1 2 −8 | 2.1596 | 41.79 | 2 | 395.8 | 4.9 | 48.1 | 2.7 |
| 0 4 −8 | 2.1513 | 41.96 | 2 | 355.2 | 3.9 | 37.8 | 1.7 |
| 0 3 −9 | 2.1202 | 42.61 | 2 | 381.1 | 4.4 | 58.3 | 3.9 |
| −1 5 8 | 2.1126 | 42.77 | 2 | 456.9 | 6.3 | 52.0 | 3.1 |
| 1 −3 8 | 2.0807 | 43.46 | 2 | 608.1 | 10.7 | 59.7 | 3.9 |
| 0 8 6 | 2.0726 | 43.64 | 2 | 447.6 | 5.7 | 68.7 | 5.2 |
| 0 5 10 | 2.0718 | 43.65 | 2 | 508.4 | 7.4 | 47.4 | 2.5 |
| 0 2 −10 | 2.0525 | 44.09 | 2 | 436.9 | 5.3 | 72.9 | 5.7 |
| 1 3 −8 | 2.0444 | 44.27 | 2 | 534.2 | 7.9 | 50.0 | 2.7 |
| 1 2 10 | 2.0361 | 44.46 | 2 | 380.9 | 4.0 | 64.4 | 4.4 |
| 1 1 10 | 2.0338 | 44.51 | 2 | 305.6 | 2.6 | 60.0 | 3.8 |
| 0 7 −5 | 2.0076 | 45.13 | 2 | 434.4 | 5.0 | 66.4 | 4.5 |
| −1 2 10 | 1.9977 | 45.36 | 2 | 466.0 | 5.7 | 73.3 | 5.5 |
| 1 8 2 | 1.9949 | 45.43 | 2 | 683.1 | 12.2 | 63.9 | 4.2 |
| −1 8 2 | 1.9925 | 45.49 | 2 | 611.8 | 9.8 | 57.3 | 3.3 |
| 1 0 −10 | 1.9666 | 46.12 | 2 | 449.2 | 5.1 | 59.2 | 3.5 |
| 1 7 8 | 1.8924 | 48.04 | 2 | 389.3 | 3.5 | 64.3 | 3.8 |
| 1 8 6 | 1.8867 | 48.19 | 2 | 318.8 | 2.3 | 75.6 | 5.3 |
| −2 5 2 | 1.8824 | 48.31 | 2 | 474.1 | 5.1 | 79.5 | 5.8 |
| 0 9 6 | 1.8823 | 48.31 | 2 | 411.1 | 3.8 | 51.7 | 2.5 |
| −1 8 6 | 1.8719 | 48.60 | 2 | 347.5 | 2.7 | 74.2 | 5.0 |
| −2 5 3 | 1.8630 | 48.85 | 2 | 553.4 | 6.8 | 92.7 | 7.7 |
| 2 5 4 | 1.8505 | 49.20 | 2 | 666.3 | 9.7 | 112.7 | 11.3 |
| 0 0 12 | 1.8480 | 49.27 | 2 | 542.8 | 6.4 | 67.7 | 4.1 |
| 0 6 −8 | 1.8306 | 49.77 | 2 | 340.3 | 2.5 | 73.0 | 4.6 |
| 1 −8 3 | 1.8213 | 50.04 | 2 | 331.9 | 2.3 | 65.3 | 3.7 |
| 2 5 −2 | 1.8112 | 50.34 | 2 | 563.9 | 6.6 | 60.8 | 3.2 |
| 0 1 −12 | 1.8000 | 50.67 | 2 | 653.5 | 8.7 | 74.1 | 4.6 |
| 2 −5 3 | 1.7855 | 51.12 | 2 | 448.3 | 4.0 | 47.1 | 1.9 |
| 2 6 2 | 1.7841 | 51.16 | 2 | 413.8 | 3.4 | 84.7 | 6.0 |
| 0 10 2 | 1.7816 | 51.24 | 2 | 550.0 | 6.0 | 107.4 | 9.6 |
| 1 8 8 | 1.7674 | 51.68 | 2 | 281.5 | 1.5 | 67.4 | 3.7 |
| 1 −8 4 | 1.7579 | 51.98 | 2 | 513.6 | 5.1 | 99.2 | 8.0 |
| −1 8 8 | 1.7499 | 52.23 | 2 | 349.2 | 2.3 | 73.4 | 4.3 |
| 0 10 0 | 1.7465 | 52.34 | 2 | 342.1 | 2.2 | 76.6 | 4.7 |
| 1 8 −4 | 1.7438 | 52.43 | 2 | 622.8 | 7.3 | 118.0 | 11.1 |
| 2 3 −6 | 1.7425 | 52.47 | 2 | 364.4 | 2.5 | 67.0 | 3.6 |
| 1 8 10 | 1.6316 | 56.34 | 2 | 448.0 | 3.2 | 94.4 | 6.3 |
| 1 8 −6 | 1.6070 | 57.28 | 2 | 303.6 | 1.4 | 76.6 | 4.1 |
| 2 6 −8 | 1.4021 | 66.65 | 2 | 360.7 | 1.4 | 81.7 | 3.7 |
| 2 10 2 | 1.3917 | 67.21 | 2 | 491.5 | 2.6 | 104.4 | 6.0 |
| −2 10 1 | 1.3865 | 67.50 | 2 | 439.2 | 2.1 | 91.0 | 4.5 |

### Limits

As a test, six supercells were drawn from the harmonic phonons' own distribution of displacements, with zero-point motion. This is the rms force that the harmonic constants miss in them, as a share of the whole, at the first of 100, 300 and 600 K where it passes 40%. A large share need not shift an element's mean frequency much.

| T (K) | All atoms of F3 | Mn | Sr | Ag | I |
| --- | --- | --- | --- | --- | --- |
| 300 | 45% | 38% | 35% | 63% | 41% |

Texture, absorption, anomalous scattering and diffuse scattering are left out. Each ordering is periodic, so lines that come only from its order would be weaker, broader or absent in a disordered sample. The neutron pattern is the nuclei's alone, with no magnetic lines. In F3 45% of the rms force at 300 K isn't harmonic, so its values at that temperature and above are rough. No separate long-range electric term is added to the phonons, so the splitting of longitudinal from transverse optical modes is missing at Γ and rough near it. Fluorescence from Mn would raise the background at this wavelength (copper Kα₁).

## Local structure and the atoms' vibrations of polymorph F3

The phonons here are calculated in the learned interatomic potential that was used for the structure search.

Total scattering and X-ray absorption fine structure see distances between atoms, blurred by vibration. Neighbours tend to move together, so the blur is less than their separate motions would give. For two atoms joined by the unit vector d, the mean square relative displacement is σ² = d·U₁·d + d·U₂·d − 2⟨(d·u₁)(d·u₂)⟩, where U is an atom's own mean square displacement and the last term is summed over all the phonons with their phases.

Polymorph F3's values are those of ordering F3-1 (P1, 48 atoms) alone. It stands for 100% of the weight at 300 K, which is its own and that of any other orderings that weren't calculated and are assigned to it. It is periodic, so disorder among the sites isn't included.

### Polymorph F3

The phonons are the learned potential's, from a supercell of 240 atoms and a mesh of 20×4×4 wave vectors. Distances are those of its static structure, with no thermal expansion.

#### Near contacts

Each row is a set of contacts that symmetry makes equal, in the first shell of its two elements. Two elements are listed if their shortest distance is within 1.25 times the larger of their nearest-neighbour distances. A shell ends at the widest gap in their distances that begins within 1.35 times the shortest. σ² is in Å². The last column is the share of the two atoms' separate motion at 300 K that their moving together removes.

| Pair | Length (Å) | In the primitive cell | σ² at 20 K | σ² at 100 K | σ² at 200 K | σ² at 300 K | σ² at 450 K | σ² at 600 K | Correlation |
| --- | --- | --- | --- | --- | --- | --- | --- | --- | --- |
| Mn–I | 2.797 | 1 | 0.0027 | 0.0036 | 0.0059 | 0.0084 | 0.0123 | 0.0163 | 78% |
| Mn–I | 2.813 | 1 | 0.0028 | 0.0038 | 0.0062 | 0.0089 | 0.0130 | 0.0172 | 77% |
| Mn–I | 2.832 | 1 | 0.0030 | 0.0042 | 0.0069 | 0.0099 | 0.0146 | 0.0193 | 77% |
| Mn–I | 2.839 | 1 | 0.0029 | 0.0041 | 0.0069 | 0.0099 | 0.0146 | 0.0193 | 75% |
| Mn–I | 2.841 | 1 | 0.0031 | 0.0043 | 0.0072 | 0.0103 | 0.0152 | 0.0201 | 77% |
| Mn–I | 2.848 | 1 | 0.0030 | 0.0043 | 0.0071 | 0.0103 | 0.0152 | 0.0201 | 74% |
| Mn–I | 2.891 | 1 | 0.0035 | 0.0052 | 0.0089 | 0.0129 | 0.0191 | 0.0254 | 73% |
| Mn–I | 2.893 | 1 | 0.0033 | 0.0050 | 0.0087 | 0.0125 | 0.0185 | 0.0246 | 70% |
| Mn–I | 2.895 | 1 | 0.0034 | 0.0051 | 0.0088 | 0.0128 | 0.0189 | 0.0250 | 70% |
| Mn–I | 2.897 | 1 | 0.0037 | 0.0056 | 0.0098 | 0.0142 | 0.0210 | 0.0279 | 73% |
| Mn–I | 2.898 | 1 | 0.0035 | 0.0053 | 0.0092 | 0.0134 | 0.0198 | 0.0263 | 73% |
| Mn–I | 2.900 | 1 | 0.0038 | 0.0058 | 0.0102 | 0.0149 | 0.0220 | 0.0292 | 74% |
| Mn–I | 2.927 | 1 | 0.0038 | 0.0060 | 0.0105 | 0.0153 | 0.0227 | 0.0301 | 68% |
| Mn–I | 2.947 | 1 | 0.0039 | 0.0064 | 0.0113 | 0.0165 | 0.0245 | 0.0325 | 65% |
| Mn–I | 2.947 | 1 | 0.0040 | 0.0066 | 0.0117 | 0.0171 | 0.0254 | 0.0338 | 67% |
| Mn–I | 2.949 | 1 | 0.0040 | 0.0066 | 0.0118 | 0.0172 | 0.0255 | 0.0339 | 69% |
| Mn–I | 2.957 | 1 | 0.0041 | 0.0070 | 0.0124 | 0.0182 | 0.0271 | 0.0360 | 66% |
| Mn–I | 2.960 | 1 | 0.0041 | 0.0070 | 0.0125 | 0.0183 | 0.0271 | 0.0360 | 64% |
| Mn–I | 2.960 | 1 | 0.0040 | 0.0068 | 0.0121 | 0.0177 | 0.0262 | 0.0348 | 63% |
| Mn–I | 2.967 | 1 | 0.0042 | 0.0073 | 0.0130 | 0.0191 | 0.0284 | 0.0377 | 65% |
| Mn–I | 2.969 | 1 | 0.0041 | 0.0071 | 0.0127 | 0.0186 | 0.0276 | 0.0366 | 63% |
| Mn–I | 2.979 | 1 | 0.0043 | 0.0075 | 0.0135 | 0.0198 | 0.0294 | 0.0391 | 61% |
| Mn–I | 3.047 | 1 | 0.0047 | 0.0093 | 0.0172 | 0.0253 | 0.0377 | 0.0501 | 51% |
| Mn–I | 3.074 | 1 | 0.0051 | 0.0105 | 0.0195 | 0.0288 | 0.0429 | 0.0571 | 47% |
| Sr–Ag | 3.882 | 1 | 0.0063 | 0.0178 | 0.0343 | 0.0511 | 0.0765 | 0.1019 | 34% |
| Sr–I | 3.256 | 1 | 0.0028 | 0.0043 | 0.0075 | 0.0110 | 0.0162 | 0.0215 | 78% |
| Sr–I | 3.260 | 1 | 0.0029 | 0.0045 | 0.0080 | 0.0117 | 0.0173 | 0.0230 | 73% |
| Sr–I | 3.274 | 1 | 0.0029 | 0.0046 | 0.0082 | 0.0119 | 0.0177 | 0.0235 | 79% |
| Sr–I | 3.277 | 1 | 0.0029 | 0.0046 | 0.0081 | 0.0118 | 0.0176 | 0.0233 | 77% |
| Sr–I | 3.278 | 1 | 0.0030 | 0.0048 | 0.0085 | 0.0125 | 0.0185 | 0.0246 | 78% |
| Sr–I | 3.282 | 1 | 0.0029 | 0.0047 | 0.0083 | 0.0121 | 0.0179 | 0.0238 | 78% |
| Sr–I | 3.288 | 1 | 0.0030 | 0.0048 | 0.0085 | 0.0125 | 0.0185 | 0.0246 | 72% |
| Sr–I | 3.294 | 2 | 0.0030 | 0.0050 | 0.0089 | 0.0130 | 0.0193 | 0.0256 | 74% |
| Sr–I | 3.299 | 1 | 0.0031 | 0.0051 | 0.0092 | 0.0134 | 0.0199 | 0.0265 | 76% |
| Sr–I | 3.307 | 1 | 0.0030 | 0.0051 | 0.0091 | 0.0133 | 0.0198 | 0.0262 | 73% |
| Sr–I | 3.310 | 1 | 0.0032 | 0.0055 | 0.0099 | 0.0145 | 0.0216 | 0.0287 | 77% |
| Sr–I | 3.311 | 1 | 0.0031 | 0.0053 | 0.0096 | 0.0140 | 0.0208 | 0.0276 | 70% |
| Sr–I | 3.323 | 1 | 0.0031 | 0.0053 | 0.0094 | 0.0138 | 0.0205 | 0.0272 | 70% |
| Sr–I | 3.324 | 1 | 0.0032 | 0.0054 | 0.0097 | 0.0142 | 0.0211 | 0.0281 | 69% |
| Sr–I | 3.326 | 1 | 0.0032 | 0.0056 | 0.0102 | 0.0149 | 0.0222 | 0.0295 | 73% |
| Sr–I | 3.329 | 1 | 0.0032 | 0.0054 | 0.0097 | 0.0143 | 0.0212 | 0.0282 | 67% |
| Sr–I | 3.330 | 1 | 0.0034 | 0.0062 | 0.0113 | 0.0166 | 0.0247 | 0.0329 | 64% |
| Sr–I | 3.336 | 1 | 0.0032 | 0.0054 | 0.0098 | 0.0143 | 0.0213 | 0.0283 | 71% |
| Sr–I | 3.351 | 1 | 0.0032 | 0.0057 | 0.0103 | 0.0151 | 0.0224 | 0.0297 | 65% |
| Sr–I | 3.355 | 1 | 0.0034 | 0.0063 | 0.0115 | 0.0170 | 0.0253 | 0.0336 | 71% |
| Sr–I | 3.368 | 1 | 0.0035 | 0.0065 | 0.0118 | 0.0174 | 0.0259 | 0.0344 | 62% |
| Sr–I | 3.370 | 1 | 0.0037 | 0.0075 | 0.0138 | 0.0204 | 0.0304 | 0.0404 | 62% |
| Sr–I | 3.448 | 1 | 0.0038 | 0.0078 | 0.0144 | 0.0213 | 0.0318 | 0.0423 | 52% |
| Sr–I | 3.540 | 1 | 0.0050 | 0.0122 | 0.0233 | 0.0346 | 0.0516 | 0.0688 | 41% |
| Sr–I | 3.547 | 1 | 0.0047 | 0.0114 | 0.0217 | 0.0322 | 0.0481 | 0.0640 | 30% |
| Sr–I | 3.549 | 1 | 0.0050 | 0.0122 | 0.0233 | 0.0346 | 0.0517 | 0.0688 | 38% |
| Sr–I | 3.633 | 1 | 0.0057 | 0.0153 | 0.0294 | 0.0438 | 0.0655 | 0.0872 | 24% |
| Sr–I | 3.724 | 1 | 0.0068 | 0.0202 | 0.0392 | 0.0585 | 0.0875 | 0.1166 | 8% |
| Sr–I | 3.786 | 1 | 0.0073 | 0.0231 | 0.0450 | 0.0672 | 0.1006 | 0.1340 | 0% |
| Sr–I | 3.880 | 1 | 0.0068 | 0.0208 | 0.0405 | 0.0604 | 0.0905 | 0.1205 | −1% |
| Sr–I | 3.956 | 1 | 0.0089 | 0.0304 | 0.0596 | 0.0890 | 0.1333 | 0.1777 | −18% |
| Sr–I | 4.075 | 1 | 0.0054 | 0.0153 | 0.0295 | 0.0439 | 0.0656 | 0.0874 | 26% |
| Ag–I | 2.743 | 1 | 0.0022 | 0.0031 | 0.0053 | 0.0077 | 0.0113 | 0.0150 | 90% |
| Ag–I | 2.766 | 1 | 0.0025 | 0.0041 | 0.0073 | 0.0107 | 0.0159 | 0.0211 | 85% |
| Ag–I | 2.774 | 1 | 0.0026 | 0.0044 | 0.0077 | 0.0113 | 0.0168 | 0.0223 | 86% |
| Ag–I | 2.777 | 1 | 0.0025 | 0.0039 | 0.0068 | 0.0098 | 0.0146 | 0.0194 | 88% |
| Ag–I | 2.789 | 1 | 0.0025 | 0.0040 | 0.0070 | 0.0102 | 0.0150 | 0.0200 | 86% |
| Ag–I | 2.802 | 1 | 0.0026 | 0.0044 | 0.0078 | 0.0114 | 0.0169 | 0.0225 | 79% |
| Ag–I | 2.807 | 1 | 0.0027 | 0.0045 | 0.0080 | 0.0117 | 0.0174 | 0.0231 | 79% |
| Ag–I | 2.825 | 1 | 0.0029 | 0.0050 | 0.0090 | 0.0132 | 0.0196 | 0.0261 | 83% |
| Ag–I | 2.828 | 1 | 0.0029 | 0.0052 | 0.0093 | 0.0137 | 0.0204 | 0.0271 | 83% |
| Ag–I | 2.832 | 1 | 0.0029 | 0.0051 | 0.0093 | 0.0136 | 0.0202 | 0.0269 | 85% |
| Ag–I | 2.835 | 1 | 0.0029 | 0.0051 | 0.0093 | 0.0136 | 0.0203 | 0.0269 | 78% |
| Ag–I | 2.837 | 1 | 0.0030 | 0.0055 | 0.0101 | 0.0148 | 0.0221 | 0.0293 | 78% |
| Ag–I | 2.840 | 1 | 0.0031 | 0.0059 | 0.0107 | 0.0158 | 0.0235 | 0.0313 | 80% |
| Ag–I | 2.843 | 1 | 0.0030 | 0.0052 | 0.0094 | 0.0138 | 0.0205 | 0.0273 | 83% |
| Ag–I | 2.847 | 1 | 0.0031 | 0.0059 | 0.0108 | 0.0160 | 0.0238 | 0.0316 | 79% |
| Ag–I | 2.878 | 1 | 0.0034 | 0.0066 | 0.0123 | 0.0181 | 0.0269 | 0.0358 | 73% |
| Ag–I | 2.878 | 1 | 0.0034 | 0.0072 | 0.0133 | 0.0197 | 0.0293 | 0.0390 | 68% |
| Ag–I | 2.880 | 1 | 0.0033 | 0.0069 | 0.0127 | 0.0188 | 0.0280 | 0.0372 | 72% |
| Ag–I | 2.885 | 1 | 0.0036 | 0.0074 | 0.0137 | 0.0203 | 0.0302 | 0.0402 | 81% |
| Ag–I | 2.887 | 1 | 0.0034 | 0.0074 | 0.0138 | 0.0205 | 0.0305 | 0.0406 | 66% |
| Ag–I | 2.892 | 1 | 0.0035 | 0.0069 | 0.0129 | 0.0190 | 0.0283 | 0.0377 | 77% |
| Ag–I | 2.893 | 1 | 0.0034 | 0.0070 | 0.0130 | 0.0192 | 0.0286 | 0.0381 | 68% |
| Ag–I | 2.919 | 1 | 0.0036 | 0.0076 | 0.0142 | 0.0211 | 0.0314 | 0.0418 | 69% |
| Ag–I | 2.930 | 1 | 0.0041 | 0.0096 | 0.0183 | 0.0271 | 0.0405 | 0.0539 | 63% |
| Ag–I | 2.931 | 1 | 0.0037 | 0.0079 | 0.0149 | 0.0220 | 0.0328 | 0.0437 | 73% |
| Ag–I | 2.941 | 1 | 0.0038 | 0.0081 | 0.0152 | 0.0226 | 0.0337 | 0.0448 | 75% |
| Ag–I | 2.954 | 1 | 0.0040 | 0.0091 | 0.0172 | 0.0255 | 0.0381 | 0.0507 | 68% |
| Ag–I | 2.956 | 1 | 0.0053 | 0.0146 | 0.0281 | 0.0419 | 0.0627 | 0.0835 | 79% |
| Ag–I | 2.974 | 1 | 0.0043 | 0.0107 | 0.0204 | 0.0303 | 0.0452 | 0.0602 | 57% |
| Ag–I | 2.984 | 1 | 0.0044 | 0.0109 | 0.0207 | 0.0308 | 0.0460 | 0.0612 | 63% |
| Ag–I | 2.993 | 1 | 0.0052 | 0.0148 | 0.0286 | 0.0427 | 0.0638 | 0.0850 | 60% |
| Ag–I | 3.031 | 1 | 0.0061 | 0.0186 | 0.0362 | 0.0540 | 0.0808 | 0.1076 | 54% |
| Ag–I | 3.123 | 1 | 0.0060 | 0.0179 | 0.0347 | 0.0518 | 0.0775 | 0.1032 | 45% |
| Ag–I | 3.140 | 1 | 0.0063 | 0.0189 | 0.0367 | 0.0548 | 0.0821 | 0.1093 | 48% |
| I–I | 2.768 | 1 | 0.0016 | 0.0020 | 0.0031 | 0.0044 | 0.0064 | 0.0084 | 93% |
| I–I | 2.868 | 1 | 0.0021 | 0.0033 | 0.0058 | 0.0084 | 0.0124 | 0.0164 | 93% |
| I–I | 2.878 | 1 | 0.0022 | 0.0035 | 0.0062 | 0.0091 | 0.0134 | 0.0178 | 93% |
| I–I | 2.901 | 1 | 0.0021 | 0.0031 | 0.0053 | 0.0077 | 0.0113 | 0.0151 | 92% |
| I–I | 2.937 | 1 | 0.0023 | 0.0035 | 0.0061 | 0.0088 | 0.0131 | 0.0173 | 91% |
| I–I | 3.020 | 1 | 0.0031 | 0.0065 | 0.0122 | 0.0180 | 0.0268 | 0.0356 | 84% |
| I–I | 3.032 | 1 | 0.0030 | 0.0064 | 0.0119 | 0.0175 | 0.0261 | 0.0347 | 85% |
| I–I | 3.182 | 1 | 0.0031 | 0.0066 | 0.0122 | 0.0181 | 0.0270 | 0.0359 | 66% |
| I–I | 3.379 | 1 | 0.0033 | 0.0074 | 0.0140 | 0.0207 | 0.0309 | 0.0411 | 58% |

Where a shell is narrow, a measurement sees its thermal σ² and the static variance of its lengths added together. By kind, and split at any gap of over 0.2 Å, these are:

| Pair | Contacts in the primitive cell | Mean length (Å) | Static variance (Å²) | Thermal σ² at 20 K (Å²) | At 300 K | Range of lengths (Å) | Range of σ² at 300 K |
| --- | --- | --- | --- | --- | --- | --- | --- |
| Mn–I | 24 | 2.918 | 0.0046 | 0.0037 | 0.0154 | 2.797 to 3.074 | 0.0084 to 0.0288 |
| Sr–Ag | 1 | 3.882 | 0.0000 | 0.0063 | 0.0511 | 3.882 to 3.882 | 0.0511 to 0.0511 |
| Sr–I | 33 | 3.433 | 0.0467 | 0.0040 | 0.0245 | 3.256 to 4.075 | 0.0110 to 0.0890 |
| Ag–I | 34 | 2.889 | 0.0085 | 0.0036 | 0.0220 | 2.743 to 3.140 | 0.0077 to 0.0548 |
| I–I | 9 | 2.996 | 0.0309 | 0.0025 | 0.0125 | 2.768 to 3.379 | 0.0044 to 0.0207 |

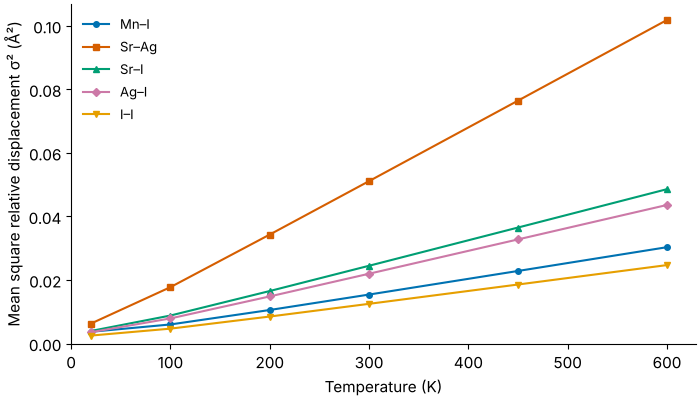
The mean σ² of each kind of near contact in F3. A stiff bond has a small value that rises slowly.

#### Pair distribution

Every pair within 13.5 Å adds a Gaussian of variance σ² at its distance. With ρᵢⱼ(r) the pairs of two elements per Å and per atom, each counted from both of its atoms, ρ the atoms per Å³ and w an element's weight, G(r) = Σ wᵢ·wⱼ·ρᵢⱼ(r)/(⟨w⟩²·r) − 4πr·ρ. Here ρ = 1/35.243. For X-rays w is taken as the atomic number, and for neutrons it is the natural element's scattering length in pymatgen's table. That length is negative for Mn, whose pairs with the other elements give negative peaks. At 300 K, in 1/Å²:

| r (Å) | X-rays | neutrons |
| --- | --- | --- |
| 1.20 | −0.43 | −0.43 |
| 1.30 | −0.46 | −0.46 |
| 1.40 | −0.50 | −0.50 |
| 1.50 | −0.53 | −0.53 |
| 1.60 | −0.57 | −0.57 |
| 1.70 | −0.61 | −0.61 |
| 1.80 | −0.64 | −0.64 |
| 1.90 | −0.68 | −0.68 |
| 2.00 | −0.71 | −0.71 |
| 2.10 | −0.75 | −0.75 |
| 2.20 | −0.78 | −0.78 |
| 2.30 | −0.82 | −0.82 |
| 2.40 | −0.85 | −0.85 |
| 2.50 | −0.84 | −0.84 |
| 2.60 | −0.63 | −0.63 |
| 2.70 | 0.17 | −0.05 |
| 2.80 | 1.11 | 0.35 |
| 2.90 | 1.14 | 0.09 |
| 3.00 | 0.43 | −0.33 |
| 3.10 | −0.12 | −0.32 |
| 3.20 | −0.13 | 0.30 |
| 3.30 | −0.04 | 0.74 |
| 3.40 | −0.31 | 0.34 |
| 3.50 | −0.65 | −0.28 |
| 3.60 | −0.77 | −0.53 |
| 3.70 | −0.62 | −0.40 |
| 3.80 | −0.16 | 0.07 |
| 3.90 | 0.62 | 0.88 |
| 4.00 | 1.46 | 1.76 |
| 4.10 | 1.90 | 2.25 |
| 4.20 | 1.84 | 2.26 |
| 4.30 | 1.53 | 2.01 |
| 4.40 | 1.12 | 1.58 |
| 4.50 | 0.64 | 0.95 |
| 4.60 | 0.16 | 0.26 |
| 4.70 | −0.22 | −0.32 |
| 4.80 | −0.48 | −0.74 |
| 4.90 | −0.64 | −0.99 |
| 5.00 | −0.74 | −1.13 |
| 5.10 | −0.80 | −1.19 |
| 5.20 | −0.83 | −1.18 |
| 5.30 | −0.83 | −1.07 |
| 5.40 | −0.79 | −0.84 |
| 5.50 | −0.67 | −0.53 |
| 5.60 | −0.47 | −0.19 |
| 5.70 | −0.24 | 0.11 |
| 5.80 | −0.07 | 0.31 |
| 5.90 | −0.03 | 0.31 |
| 6.00 | −0.16 | 0.13 |
| 6.10 | −0.27 | −0.08 |
| 6.20 | −0.29 | −0.22 |
| 6.30 | −0.21 | −0.31 |
| 6.40 | −0.11 | −0.39 |
| 6.50 | −0.03 | −0.44 |
| 6.60 | 0.04 | −0.40 |
| 6.70 | 0.14 | −0.23 |
| 6.80 | 0.31 | 0.09 |
| 6.90 | 0.52 | 0.52 |
| 7.00 | 0.69 | 0.92 |
| 7.10 | 0.78 | 1.14 |
| 7.20 | 0.79 | 1.16 |
| 7.30 | 0.72 | 1.03 |
| 7.40 | 0.56 | 0.78 |
| 7.50 | 0.32 | 0.44 |
| 7.60 | 0.09 | 0.09 |
| 7.70 | −0.05 | −0.19 |
| 7.80 | −0.10 | −0.36 |
| 7.90 | −0.11 | −0.41 |
| 8.00 | −0.13 | −0.38 |

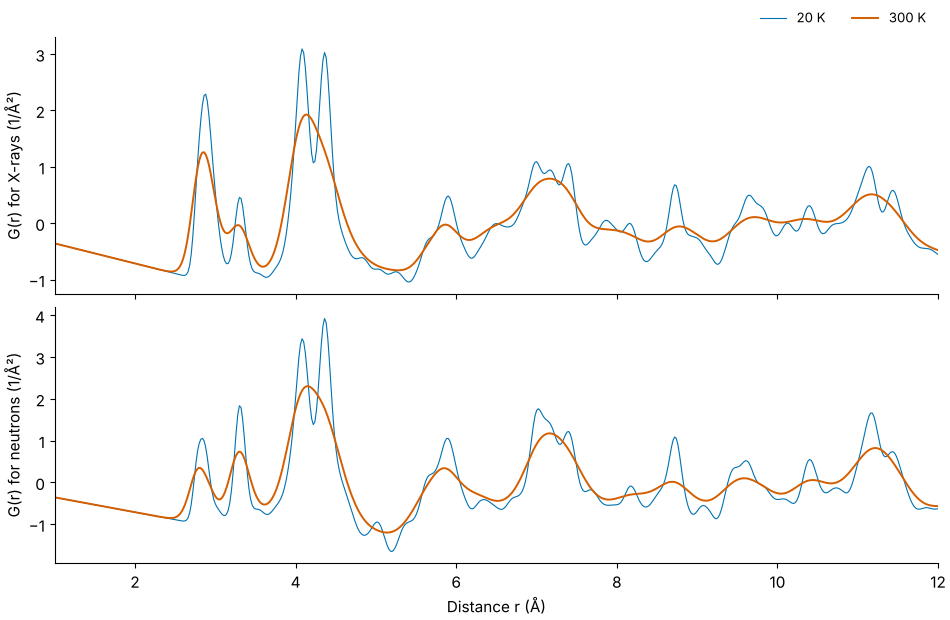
The reduced pair distribution function of F3 at 20 and 300 K, weighted for X-rays and for neutrons. The peaks' widths come from harmonic vibration alone, with no instrument's blur.

#### Kinetic energies and isotopes

An atom's kinetic energy K is half of its share of every mode's energy, and its mean force constant is its mass times its mean square angular frequency. K exceeds the classical 3kT/2 by an amount that, when hot, goes as the force constant over the mass, so among one element's sites the stiffest draws the heavy isotopes most. Modes too soft to count elsewhere are given their classical energy here. For a nominal isotope one unit heavier than the element's mean mass m, whether or not it has one, ln β = (K/kT − 3/2)/(m + 1), to first order in the mass. For the first site below at 300 K that is (40.043/25.852 − 1.5)/(54.94 + 1) = 0.87×10⁻³. Between two phases at equilibrium the difference of their 1000 ln β is the vibrational part of the fractionation, per thousand. In the heaviest elements the nucleus's size matters more.

| Element | Atoms | Nearest neighbour (Å) | K at 20 K (meV) | K at 300 K | K at 600 K | Force constant (N/m) | 1000 ln β at 300 K | At 600 K |
| --- | --- | --- | --- | --- | --- | --- | --- | --- |
| Mn | 1 | 2.832 | 11.521 | 40.043 | 78.193 | 56 | 0.87 | 0.22 |
| Mn | 1 | 2.813 | 11.506 | 40.063 | 78.203 | 56 | 0.89 | 0.22 |
| Mn | 1 | 2.797 | 11.546 | 40.085 | 78.214 | 57 | 0.90 | 0.23 |
| Mn | 1 | 2.841 | 11.551 | 40.042 | 78.192 | 56 | 0.87 | 0.22 |
| Sr | 1 | 3.288 | 9.150 | 39.572 | 77.954 | 55 | 0.35 | 0.09 |
| Sr | 1 | 3.274 | 9.415 | 39.632 | 77.985 | 60 | 0.37 | 0.09 |
| Sr | 1 | 3.256 | 9.325 | 39.612 | 77.975 | 58 | 0.36 | 0.09 |
| Sr | 1 | 3.260 | 9.441 | 39.634 | 77.986 | 60 | 0.37 | 0.09 |
| Ag | 1 | 2.941 | 5.407 | 39.050 | 77.692 | 23 | 0.10 | 0.02 |
| Ag | 1 | 2.885 | 5.752 | 39.094 | 77.714 | 27 | 0.11 | 0.03 |
| Ag | 1 | 2.766 | 6.532 | 39.242 | 77.789 | 40 | 0.16 | 0.04 |
| Ag | 1 | 2.774 | 6.575 | 39.239 | 77.787 | 40 | 0.16 | 0.04 |
| Ag | 1 | 2.743 | 6.449 | 39.214 | 77.775 | 37 | 0.15 | 0.04 |
| Ag | 1 | 2.777 | 7.114 | 39.302 | 77.819 | 45 | 0.19 | 0.05 |
| Ag | 1 | 2.828 | 6.420 | 39.203 | 77.769 | 36 | 0.15 | 0.04 |
| Ag | 1 | 2.825 | 6.479 | 39.214 | 77.775 | 37 | 0.15 | 0.04 |
| I | 1 | 2.840 | 7.839 | 39.368 | 77.852 | 60 | 0.18 | 0.04 |
| I | 1 | 2.974 | 6.511 | 39.174 | 77.754 | 40 | 0.12 | 0.03 |
| I | 1 | 2.766 | 7.335 | 39.347 | 77.842 | 58 | 0.17 | 0.04 |
| I | 1 | 3.182 | 7.458 | 39.291 | 77.813 | 52 | 0.16 | 0.04 |
| I | 1 | 2.832 | 7.383 | 39.306 | 77.821 | 53 | 0.16 | 0.04 |
| I | 1 | 2.878 | 7.244 | 39.291 | 77.813 | 52 | 0.16 | 0.04 |
| I | 1 | 2.868 | 7.352 | 39.310 | 77.823 | 54 | 0.16 | 0.04 |
| I | 1 | 2.835 | 7.550 | 39.321 | 77.828 | 55 | 0.16 | 0.04 |
| I | 1 | 2.848 | 7.653 | 39.338 | 77.837 | 57 | 0.17 | 0.04 |
| I | 1 | 2.893 | 7.456 | 39.310 | 77.823 | 54 | 0.16 | 0.04 |
| I | 1 | 2.774 | 7.263 | 39.334 | 77.835 | 56 | 0.17 | 0.04 |
| I | 1 | 2.885 | 7.031 | 39.248 | 77.792 | 47 | 0.14 | 0.04 |
| I | 1 | 2.807 | 7.302 | 39.291 | 77.813 | 52 | 0.16 | 0.04 |
| I | 1 | 2.813 | 7.305 | 39.297 | 77.817 | 52 | 0.16 | 0.04 |
| I | 1 | 2.941 | 6.778 | 39.212 | 77.774 | 44 | 0.13 | 0.03 |
| I | 1 | 2.878 | 7.458 | 39.322 | 77.829 | 55 | 0.16 | 0.04 |
| I | 1 | 2.880 | 7.416 | 39.299 | 77.818 | 53 | 0.16 | 0.04 |
| I | 1 | 2.878 | 7.489 | 39.297 | 77.816 | 52 | 0.16 | 0.04 |
| I | 1 | 2.828 | 7.776 | 39.385 | 77.861 | 61 | 0.18 | 0.05 |
| I | 1 | 2.919 | 6.718 | 39.203 | 77.769 | 43 | 0.13 | 0.03 |
| I | 1 | 2.797 | 7.510 | 39.329 | 77.833 | 56 | 0.17 | 0.04 |
| I | 1 | 2.802 | 7.265 | 39.286 | 77.811 | 51 | 0.15 | 0.04 |
| I | 1 | 2.768 | 8.033 | 39.464 | 77.901 | 70 | 0.21 | 0.05 |
| I | 1 | 2.847 | 7.798 | 39.362 | 77.849 | 59 | 0.18 | 0.04 |
| I | 1 | 2.895 | 7.456 | 39.309 | 77.823 | 54 | 0.16 | 0.04 |
| I | 1 | 2.839 | 7.726 | 39.352 | 77.844 | 58 | 0.17 | 0.04 |
| I | 1 | 2.901 | 6.662 | 39.229 | 77.782 | 46 | 0.14 | 0.03 |
| I | 1 | 2.743 | 8.173 | 39.462 | 77.900 | 69 | 0.21 | 0.05 |
| I | 1 | 2.887 | 7.351 | 39.301 | 77.818 | 53 | 0.16 | 0.04 |
| I | 1 | 2.841 | 7.415 | 39.307 | 77.821 | 53 | 0.16 | 0.04 |
| I | 1 | 2.768 | 7.492 | 39.407 | 77.872 | 64 | 0.19 | 0.05 |
| I | 1 | 2.825 | 7.569 | 39.349 | 77.843 | 58 | 0.17 | 0.04 |

### Limits

As a test, six supercells were drawn from the harmonic phonons' own distribution of displacements, with zero-point motion. This is the rms force that the harmonic constants miss in them, as a share of the whole, at the first of 100, 300 and 600 K where it passes 40%. A large share need not shift an element's mean frequency much.

| T (K) | All atoms of F3 | Mn | Sr | Ag | I |
| --- | --- | --- | --- | --- | --- |
| 300 | 45% | 38% | 35% | 63% | 41% |

The motion is harmonic, so the peaks are symmetric. These values have no error bar of their own. The potential has no spins, so magnetic order, its heat capacity and its coupling to the lattice are left out. In F3 45% of the rms force at 300 K isn't harmonic, so its values at that temperature and above are rough. No separate long-range electric term is added to the phonons, so the splitting of longitudinal from transverse optical modes is missing at Γ and rough near it.

## Optical properties of SrMnAg2I8 in polymorph F3

Values are for ordering F3-1 (P1) alone. It stands for 100% of this polymorph's weight at 300 K, which includes any orderings that have no DFT of their own.

#### Set-up

The cell has 48 atoms, and these vectors in Å, which fix the axes x, y and z and all fractional coordinates: a₁ = (4.4392, -0.0008, 0.0030); a₂ = (0.0082, 17.5959, -0.0754); a₃ = (0.6311, 4.4011, 22.0300). The ground state is that of r²SCAN+rVV10 in VASP, at 600 eV on a 5×2×1 mesh, with 476 valence electrons. A Hubbard U − J of 1.8 eV on the d shell of Mn is added, as calculated in VASP for this composition, chosen within the range tried to match HSE06's moment, and the structure is kept as it was relaxed, without a U and with the relaxation's own spins. The spins are in the lowest collinear order that was found for a cell of 48 atoms, with opposed sublattices.

```
       N       E                     dE             d eps       ncg     rms          rms(c)
DAV:   1     0.679691189441E+04    0.67969E+04   -0.22618E+05  7770   0.175E+03
DAV:   2     0.221005150158E+03   -0.65759E+04   -0.63231E+04 10650   0.843E+02
DAV:   3    -0.102722690090E+04   -0.12482E+04   -0.11824E+04 13545   0.384E+02
DAV:   4    -0.122158268603E+04   -0.19436E+03   -0.17803E+03 12930   0.127E+02
DAV:   5    -0.126430031467E+04   -0.42718E+02   -0.39036E+02 13560   0.614E+01
DAV:   6    -0.127566698880E+04   -0.11367E+02   -0.10906E+02 13140   0.239E+01    0.583E+01
DAV:   7    -0.110128887784E+04    0.17438E+03   -0.44070E+02 11805   0.111E+02    0.434E+01
DAV:   8    -0.109984676625E+04    0.14421E+01   -0.12351E+02 12900   0.111E+02    0.331E+01
DAV:   9    -0.110230923375E+04   -0.24625E+01   -0.13441E+01 12480   0.173E+01    0.266E+01
DAV:  10    -0.110505285249E+04   -0.27436E+01   -0.53365E+00 12270   0.355E+01    0.161E+01
DAV:  11    -0.110489968902E+04    0.15316E+00   -0.87569E+00 12360   0.467E+01    0.958E+00
DAV:  12    -0.110541287565E+04   -0.51319E+00   -0.32356E+00 12015   0.130E+01    0.686E+00
DAV:  13    -0.110546200485E+04   -0.49129E-01   -0.39479E-01 13605   0.280E+00    0.661E+00
DAV:  14    -0.110549200177E+04   -0.29997E-01   -0.21762E-02 12345   0.125E+00    0.620E+00
DAV:  15    -0.110561723620E+04   -0.12523E+00   -0.44888E-01 11550   0.757E+00    0.254E+00
DAV:  16    -0.110559582144E+04    0.21415E-01   -0.18469E-01 12420   0.504E+00    0.228E+00
DAV:  17    -0.110556994403E+04    0.25877E-01   -0.81205E-02 12375   0.265E+00    0.173E+00
DAV:  18    -0.110556809237E+04    0.18517E-02   -0.25528E-02 13260   0.934E-01    0.124E+00
DAV:  19    -0.110555807667E+04    0.10016E-01   -0.19906E-02 11970   0.236E+00    0.751E-01
DAV:  20    -0.110555617228E+04    0.19044E-02   -0.41675E-02 12465   0.179E+00    0.353E-01
DAV:  21    -0.110555592651E+04    0.24577E-03   -0.71336E-03 11805   0.311E-01    0.362E-01
DAV:  22    -0.110555555039E+04    0.37612E-03   -0.14212E-03 12780   0.240E-01    0.339E-01
DAV:  23    -0.110555540281E+04    0.14758E-03   -0.14124E-03 12045   0.469E-01    0.204E-01
DAV:  24    -0.110555530475E+04    0.98058E-04   -0.97315E-04 11520   0.134E-01    0.116E-01
DAV:  25    -0.110555532225E+04   -0.17495E-04   -0.58310E-05  6315   0.104E-01    0.922E-02
DAV:  26    -0.110555533885E+04   -0.16599E-04   -0.34551E-04 11535   0.162E-01    0.310E-02
DAV:  27    -0.110555532774E+04    0.11108E-04   -0.10680E-04  8700   0.467E-02
   1 F= -.11055553E+04 E0= -.11055553E+04  d E =-.171204E-15  mag=    -0.0000
```

Its density was then held while many empty bands were found on other meshes. ε₂ is the sum of the squared dipoles of all the vertical transitions at each energy, broadened by Gaussians of 0.1 eV, since tetrahedra need too much memory in so large a cell. This treats electrons and holes as independent, so it has no excitons, no local fields and no transitions that need a phonon. These are the optical run's main settings.

```
ENCUT = 600
NBANDS = 706
ISMEAR = 0
SIGMA = 0.1
ISPIN = 2
LDAU = True
LDAUL = 2 -1 -1 -1
LDAUU = 1.8 0.0 0.0 0.0
METAGGA = R2SCAN
LUSE_VDW = True
BPARAM = 11.95
CPARAM = 0.0093
ICHARG = 11
LOPTICS = True
OMEGAMAX = 120
NEDOS = 12001
CSHIFT = 1e-06
```

#### Convergence

Both meshes are moved off Γ by half a step, along each axis that has more than one point. A point that lies right on a light band's edge gives that edge too much weight, and here the edge is at Γ.

On the 2×1×1 mesh VASP's real part begins with the static tensor:

```
  frequency dependent      REAL DIELECTRIC FUNCTION (independent particle, no local field effects) density-density
     E(ev)        X           Y           Z
    0.000000    4.522305    8.578084    5.446780
```

On the 5×1×1 mesh VASP's real part begins with the static tensor:

```
  frequency dependent      REAL DIELECTRIC FUNCTION (independent particle, no local field effects) density-density
     E(ev)        X           Y           Z
    0.000000    5.260113    9.237696    5.470492
```

| Mesh | Distinct points | Bands | Complete to (eV) | Least direct gap (eV) | ε₁(0) along x | Along y | Along z | Mean |
| --- | --- | --- | --- | --- | --- | --- | --- | --- |
| 2×1×1 | 1 | 720 | 22.89 | 1.251 | 4.521 | 8.569 | 5.446 | 6.179 |
| 5×1×1 | 3 | 720 | 22.28 | 0.983 | 5.259 | 9.226 | 5.469 | 6.651 |

A run is complete up to its top band's lowest level, measured from the valence top. VASP rounds the number of bands up to suit its processors, so two meshes can have unlike numbers. The finer mesh is the one used from here on. As a check, the static limit was also summed directly from the dipoles at the mesh's points, as ε = 1 + (8π e²/V) Σ w r²/ΔE, where r² is the squared dipole as a mean over x, y and z, with e² = 14.400 eV Å, V = 1722.25 Å³ and w each point's weight with its spins. That gives 6.652, against 6.656 from VASP. Up to 20 eV, where both runs are complete, this sum is 6.109 on the coarser mesh and 6.583 on the finer. The table shows how this sum and the oscillator strengths build up with the transitions' energy.

| Up to (eV) | ε₁(0) so far | Electrons' worth of strength |
| --- | --- | --- |
| 1 | 1.006 | 0.01 |
| 2 | 2.200 | 3.93 |
| 3 | 3.037 | 10.08 |
| 4 | 3.327 | 14.46 |
| 5 | 3.791 | 26.39 |
| 6 | 4.390 | 49.21 |
| 7 | 5.020 | 82.48 |
| 8 | 5.504 | 116.28 |
| 10 | 6.062 | 171.57 |
| 12 | 6.337 | 212.26 |
| 14 | 6.457 | 237.12 |
| 16 | 6.522 | 255.10 |
| 18 | 6.560 | 268.71 |
| 20 | 6.583 | 279.06 |
| 22 | 6.602 | 289.86 |
| 24 | 6.632 | 309.27 |
| 26 | 6.641 | 316.55 |
| 28 | 6.645 | 319.46 |
| 30 | 6.646 | 320.90 |
| all | 6.652 | 338.83 |

A complete set of bands would give about the cell's 476 electrons, so 137 are missing, all in transitions above 22.28 eV. One electron's strength at the energy ΔE adds (4π e² ħ²/mV)/ΔE² = 0.80 eV²/ΔE² to the static permittivity. So the permittivity here is too low, by at most 137 × 0.80/22.28² = 0.22, and by less as far as those transitions lie higher.

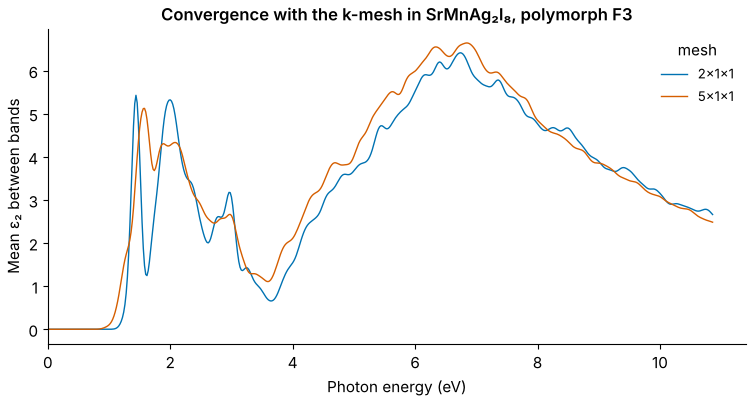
The mean ε₂ of transitions between bands on each k-mesh, as calculated, with no shift and no further smoothing.

#### The gap

The band edges were sought on the finer mesh and in a further run at the held density, at Γ and at the points where the band edges lay without a U. These are VASP's levels in eV round the gap, where the edges and the least direct gap lie.

```
 spin component 1
 k-point     2 :       0.0000    0.0000    0.0000
  band No.  band energies     occupation
    237       2.8195      1.00000
    238       2.9565      1.00000
    239       3.8324      0.00000
    240       4.5111      0.00000
```

So r²SCAN+rVV10+U has the valence top at Γ, spin 1 and the conduction bottom at Γ, spin 1, and its gap is 3.8324 − 2.9565 = 0.876 eV. The least direct gap is 0.876 eV, at Γ, spin 1.

A semilocal functional tends to make gaps too narrow, so the levels were calculated again in the hybrid HSE06, with no U. A gap needs fewer k-points than a spectrum does. It was run at 500 eV on a 3×1×1 mesh, with the points where the band edges lay without a U added at no weight where the mesh lacks them. r²SCAN+U was run first with the same settings and no rVV10, to give the starting orbitals and a gap to compare with.

```
 spin component 1
 k-point     1 :       0.0000    0.0000    0.0000
  band No.  band energies     occupation
    237       2.8278      1.00000
    238       2.9654      1.00000
    239       3.8444      0.00000
    240       4.5124      0.00000
 k-point     2 :       0.3333    0.0000    0.0000
  band No.  band energies     occupation
    237       2.6260      1.00000
    238       2.6625      1.00000
    239       4.0381      0.00000
    240       4.3666      0.00000
 spin component 2
 k-point     1 :       0.0000    0.0000    0.0000
  band No.  band energies     occupation
    237       2.8517      1.00000
    238       2.9587      1.00000
    239       3.8443      0.00000
    240       4.5143      0.00000
 k-point     2 :       0.3333    0.0000    0.0000
  band No.  band energies     occupation
    237       2.6681      1.00000
    238       2.6914      1.00000
    239       4.0381      0.00000
    240       4.3665      0.00000
```

Its gap is 3.8443 − 2.9654 = 0.879 eV, and its least direct gap among these few points 0.879 eV. The hybrid then took these settings and cycles.

```
ENCUT = 500
NBANDS = 255
ISPIN = 2
GGA = PE
LHFCALC = True
HFSCREEN = 0.20787
PRECFOCK = Fast
```

```
       N       E                     dE             d eps       ncg     rms          rms(c)
DAV:   1    -0.176833268364E+03   -0.17683E+03   -0.57518E+00  3345   0.155E+01    0.389E+00
DAV:   2    -0.177005220012E+03   -0.17195E+00   -0.15308E+00  3570   0.460E+00    0.629E+00
DAV:   3    -0.177015819618E+03   -0.10600E-01   -0.17454E-01  3600   0.253E+00    0.803E+00
DAV:   4    -0.177012138675E+03    0.36809E-02   -0.37209E-02  3675   0.136E+00    0.702E+00
DAV:   5    -0.177010797205E+03    0.13415E-02   -0.68114E-03  2280   0.570E-01    0.538E+00
DAV:   6    -0.177010205978E+03    0.59123E-03   -0.38840E-03  1665   0.393E-01    0.412E+00
DAV:   7    -0.177009811181E+03    0.39480E-03   -0.10729E-03  1200   0.320E-01
   1 F= -.17700981E+03 E0= -.17700981E+03  d E =-.608420E-15  mag=     0.0000
```

These are its levels at every point that was run.

```
 spin component 1
 k-point     1 :       0.0000    0.0000    0.0000
  band No.  band energies     occupation
    237       2.3990      1.00000
    238       2.5202      1.00000
    239       3.9811      0.00000
    240       4.6880      0.00000
 k-point     2 :       0.3333    0.0000    0.0000
  band No.  band energies     occupation
    237       2.2021      1.00000
    238       2.2492      1.00000
    239       4.1894      0.00000
    240       4.5450      0.00000
 spin component 2
 k-point     1 :       0.0000    0.0000    0.0000
  band No.  band energies     occupation
    237       2.4230      1.00000
    238       2.5142      1.00000
    239       3.9810      0.00000
    240       4.6900      0.00000
 k-point     2 :       0.3333    0.0000    0.0000
  band No.  band energies     occupation
    237       2.2583      1.00000
    238       2.2693      1.00000
    239       4.1893      0.00000
    240       4.5450      0.00000
```

The valence top lies at Γ in spin 1 and the conduction bottom at Γ in spin 2, so the gap is 3.9810 − 2.5202 = 1.461 eV. Among these points the least direct gap is 1.461 eV, at Γ. At the same settings the hybrid thus changes the gap by +0.582 eV. Those settings, with no rVV10, a lower cutoff and fewer points, take the gap from r²SCAN+rVV10+U's 0.876 to 0.879 eV, which no error bar here covers. Against the gap of the spectrum's own bands, HSE06's lies 1.4608 − 0.8759 = 0.5849 eV higher. Moving all their empty levels up by that puts their least direct gap at 0.876 + 0.585 = 1.46 eV.

These are the gaps within each spin, from the levels of those two runs.

| Spin | r²SCAN+U (eV) | HSE06 (eV) | Change |
| --- | --- | --- | --- |
| 1 | 0.879 | 1.461 | +0.582 |
| 2 | 0.886 | 1.467 | +0.581 |

For an error bar both were run again on a 2×1×1 mesh. First r²SCAN+U, then HSE06:

```
 spin component 1
 k-point     1 :       0.0000    0.0000    0.0000
  band No.  band energies     occupation
    237       2.8420      1.00000
    238       2.9829      1.00000
    239       3.8571      0.00000
    240       4.5200      0.00000
```

```
 spin component 1
 k-point     1 :       0.0000    0.0000    0.0000
  band No.  band energies     occupation
    237       2.4020      1.00000
    238       2.5166      1.00000
    239       3.9961      0.00000
    240       4.6946      0.00000
 spin component 2
 k-point     1 :       0.0000    0.0000    0.0000
  band No.  band energies     occupation
    237       2.4255      1.00000
    238       2.5105      1.00000
    239       3.9960      0.00000
    240       4.6966      0.00000
```

Here the gaps are 3.8571 − 2.9829 = 0.874 eV and 3.9960 − 2.5166 = 1.479 eV, so the hybrid's change is +0.605 eV. HSE06's gaps on the two meshes differ by |1.4608 − 1.4794| = 0.0186 eV.

Heavy atoms' orbitals make up part of the band edges, so r²SCAN+U was also run with spinors and spin–orbit coupling, self-consistently on a 3×1×1 mesh with the points where the band edges lay without a U added, and with the spins along z. Without the coupling it gave edges that are already printed above. These are the edges with it, where each level holds one electron.

```
 k-point     1 :       0.0000    0.0000    0.0000
  band No.  band energies     occupation
    473       2.9297      1.00000
    474       2.9510      1.00000
    475       3.0481      1.00000
    476       3.0559      1.00000
    477       3.9018      0.00000
    478       3.9026      0.00000
    479       4.5530      0.00000
    480       4.5549      0.00000
```

The gap goes from 3.8443 − 2.9654 = 0.879 eV to 3.9018 − 3.0559 = 0.846 eV, a change of -0.033 eV. Added to HSE06's gap, that gives 1.43 eV. The spectrum below leaves the coupling out.

#### Which transitions are allowed

A transition's oscillator strength along an axis is f = ΔE |r|² / (ħ²/2m), with r the dipole between its two states, read from VASP's file WAVEDER. It is added up over degenerate levels, for one spin. ħ²/2m is 3.810 eV Å². Here and below, physical constants are CODATA's. V1 is the highest filled band and C1 the lowest empty one. Here a transition counts as allowed if f reaches 0.05 along some axis, as forbidden if it stays under 0.001, and as weak in between. These are the lowest at the points of the further run, among those from at most the 11 highest filled bands to at most the 7 lowest empty ones, with r²SCAN+rVV10+U's own energies.

At (0.1, 0, 0):

| ΔE (eV) | Spin | From | To | r² along x, y, z (Å²) | f along x | f along y | f along z | Kind |
| --- | --- | --- | --- | --- | --- | --- | --- | --- |
| 0.983 | 2 | V1 (I p 71% and Ag d 25%) | C1 (I p 86%) | 0.0026, 0.0953, 0.0162 | 0.0007 | 0.0246 | 0.0042 | weak |
| 0.992 | 1 | V1 (I p 70% and Ag d 26%) | C1 (I p 86%) | 0.0005, 0.0707, 0.0108 | 0.0001 | 0.0184 | 0.0028 | weak |
| 1.105 | 2 | V2 (I p 67% and Ag d 30%) | C1 (I p 86%) | 0.0017, 0.2300, 0.0188 | 0.0005 | 0.0667 | 0.0055 | allowed |
| 1.110 | 1 | V2 (I p 67% and Ag d 29%) | C1 (I p 86%) | 0.0008, 0.1677, 0.0241 | 0.0002 | 0.0489 | 0.0070 | weak |
| 1.161 | 2 | V3 (I p 69% and Ag d 22%) | C1 (I p 86%) | 0.0050, 0.2952, 0.0224 | 0.0015 | 0.0900 | 0.0068 | allowed |
| 1.166 | 1 | V3 (I p 69% and Ag d 23%) | C1 (I p 86%) | 0.0020, 0.5374, 0.0263 | 0.0006 | 0.1645 | 0.0081 | allowed |
| 1.208 | 2 | V4 (I p 64% and Ag d 32%) | C1 (I p 86%) | 0.0041, 0.3284, 0.0160 | 0.0013 | 0.1042 | 0.0051 | allowed |
| 1.228 | 1 | V4 (I p 63% and Ag d 33%) | C1 (I p 86%) | 0.0000, 0.5459, 0.0159 | 0.0000 | 0.1760 | 0.0051 | allowed |
| 1.268 | 1 | V5 (I p 69% and Ag d 25%) | C1 (I p 86%) | 0.0092, 1.6448, 0.0278 | 0.0031 | 0.5475 | 0.0093 | allowed |
| 1.271 | 2 | V5 (I p 70% and Ag d 24%) | C1 (I p 86%) | 0.0005, 2.3783, 0.0429 | 0.0002 | 0.7936 | 0.0143 | allowed |
| 1.350 | 1 | V6 (I p 74% and Ag d 18%) | C1 (I p 86%) | 0.0025, 1.1431, 0.0085 | 0.0009 | 0.4051 | 0.0030 | allowed |
| 1.372 | 2 | V6 (I p 75% and Ag d 15%) | C1 (I p 86%) | 0.0147, 1.0819, 0.0131 | 0.0053 | 0.3895 | 0.0047 | allowed |

At Γ:

| ΔE (eV) | Spin | From | To | r² along x, y, z (Å²) | f along x | f along y | f along z | Kind |
| --- | --- | --- | --- | --- | --- | --- | --- | --- |
| 0.876 | 1 | V1 (I p 71% and Ag d 27%) | C1 (I p 86%) | 0.0012, 0.0863, 0.0353 | 0.0003 | 0.0198 | 0.0081 | weak |
| 0.883 | 2 | V1 (I p 71% and Ag d 27%) | C1 (I p 86%) | 0.0001, 0.1278, 0.0455 | 0.0000 | 0.0296 | 0.0106 | weak |
| 0.988 | 2 | V2 (I p 65% and Ag d 30%) | C1 (I p 86%) | 0.0015, 0.0002, 0.0004 | 0.0004 | 0.0000 | 0.0001 | forbidden |
| 1.013 | 1 | V2 (I p 66% and Ag d 32%) | C1 (I p 86%) | 0.0074, 0.2012, 0.0274 | 0.0020 | 0.0535 | 0.0073 | allowed |
| 1.107 | 2 | V3 (I p 69% and Ag d 26%) | C1 (I p 86%) | 0.0615, 0.2103, 0.0037 | 0.0179 | 0.0611 | 0.0011 | allowed |
| 1.115 | 1 | V3 (I p 66% and Ag d 25%) | C1 (I p 86%) | 0.0155, 0.4597, 0.0278 | 0.0045 | 0.1345 | 0.0081 | allowed |
| 1.126 | 1 | V4 (I p 67% and Ag d 31%) | C1 (I p 86%) | 0.0422, 0.0039, 0.0007 | 0.0125 | 0.0012 | 0.0002 | weak |
| 1.131 | 2 | V4 (I p 65% and Ag d 30%) | C1 (I p 86%) | 0.0000, 0.2776, 0.0068 | 0.0000 | 0.0824 | 0.0020 | allowed |
| 1.234 | 1 | V5 (I p 69% and Ag d 27%) | C1 (I p 86%) | 0.0374, 2.1724, 0.0149 | 0.0121 | 0.7034 | 0.0048 | allowed |
| 1.240 | 2 | V5 (I p 69% and Ag d 27%) | C1 (I p 86%) | 0.0142, 3.2919, 0.0314 | 0.0046 | 1.0711 | 0.0102 | allowed |
| 1.298 | 1 | V6 (I p 75% and Ag d 18%) | C1 (I p 86%) | 0.0242, 1.6643, 0.0060 | 0.0083 | 0.5670 | 0.0021 | allowed |
| 1.318 | 2 | V6 (I p 74% and Ag d 15%) | C1 (I p 86%) | 0.1226, 0.0768, 0.0023 | 0.0424 | 0.0266 | 0.0008 | weak |

The lowest transition, at Γ, goes from I p 71% and Ag d 27% to I p 86%. It is weak, with f = 0.020 along y. The lowest allowed one at the points listed lies 0.137 eV higher, at Γ.

#### The spectrum

These are rows of VASP's imaginary part, every 0.1 eV and then every 0.5, on the 5×1×1 mesh, from just under the gap, before any shift.

```
  frequency dependent IMAGINARY DIELECTRIC FUNCTION (independent particle, no local field effects) density-density
     E(ev)      X         Y         Z
    0.600000    0.000000    0.000000    0.000000
    0.700000    0.000001    0.000034    0.000006
    0.800000    0.000078    0.003852    0.000631
    0.900000    0.001172    0.062947    0.009981
    1.000000    0.003274    0.264697    0.032480
    1.100000    0.007746    1.062858    0.070622
    1.200000    0.030308    3.352382    0.111687
    1.300000    0.158297    5.423786    0.152654
    1.400000    0.440855    7.860106    0.285637
    1.500000    1.015530   12.623224    0.384111
    1.600000    1.538282   12.974633    0.360382
    1.700000    1.378714    9.289092    0.642641
    1.800000    1.633017    9.175704    1.172502
    1.900000    2.077628    9.183524    1.733512
    2.000000    1.927928    8.240679    2.740262
    2.100000    1.880518    7.346581    3.482032
    2.200000    1.871135    7.004093    3.279730
    2.300000    1.650204    5.538949    3.258762
    2.400000    1.809110    4.400370    2.978441
    2.500000    1.679562    4.230649    2.713842
    2.600000    1.433850    4.177194    2.217059
    2.700000    1.268823    4.086815    2.035669
    2.800000    1.094074    4.397371    2.076103
    2.900000    0.912507    5.246056    1.542955
    3.000000    0.793772    6.113263    1.055246
    3.100000    0.654243    4.920599    0.784020
    3.200000    0.591506    3.559891    0.586641
    3.300000    0.603867    2.721945    0.571391
    3.400000    0.646588    2.490736    0.719221
    3.500000    0.629200    2.198841    0.763082
    3.600000    0.618946    2.016831    0.685650
    3.700000    0.809763    2.126308    1.023606
    3.800000    1.158330    2.350464    1.680869
    3.900000    1.459445    2.448741    2.066765
    4.000000    1.690808    2.393282    2.237396
    4.100000    1.953574    2.804273    2.418440
    4.200000    2.305449    3.247122    2.734548
    4.300000    2.739493    3.601275    2.870410
    4.400000    2.893887    3.547186    3.098788
    4.500000    3.134301    3.554618    3.438122
    4.600000    3.509637    3.906783    3.781614
    4.700000    3.732018    3.932657    3.918275
    4.800000    3.625247    3.781230    4.028609
    4.900000    3.696832    3.809686    4.000578
    5.000000    4.171043    3.875235    3.991051
    5.100000    4.581959    4.146333    4.372872
    5.200000    4.688181    4.296648    4.750877
    5.300000    4.892356    4.640685    5.198742
    5.400000    4.928069    4.851119    5.645133
    5.500000    5.040529    4.987590    5.971457
    5.600000    5.195518    5.259755    6.022767
    5.700000    5.223459    5.219532    5.928725
    5.800000    5.358215    5.350162    6.047080
    5.900000    5.755645    5.786572    6.116726
    6.000000    6.021438    6.002266    5.977762
    6.100000    6.306456    6.156522    5.966219
    6.200000    6.586153    6.369137    6.061236
    6.300000    7.018616    6.327952    6.273886
    6.400000    7.100046    6.159093    6.309504
    6.500000    6.908042    5.865214    6.355255
    6.600000    6.735841    5.828748    6.508142
    6.700000    6.849994    6.085088    6.636220
    6.800000    7.093595    6.178743    6.567853
    6.900000    7.152590    6.091733    6.594210
    7.000000    7.097895    5.928390    6.322413
    7.100000    6.617461    5.739892    6.087014
    7.200000    6.325522    5.800088    5.732051
    7.300000    6.266309    5.884493    5.706856
    7.400000    6.093489    5.684021    5.906261
    7.500000    6.001479    5.466651    5.700473
    7.600000    5.842727    5.367264    5.514831
    7.700000    5.629586    5.251469    5.419994
    7.800000    5.597488    5.335923    5.176308
    7.900000    5.288888    5.068639    5.008443
    8.000000    4.936004    4.761208    4.813068
    8.100000    4.868533    4.728171    4.509876
    8.200000    4.693699    4.637615    4.447032
    8.300000    4.572070    4.510408    4.524786
    8.400000    4.631675    4.389193    4.377099
    8.500000    4.635776    4.112507    4.309212
    8.600000    4.413720    4.016865    4.228131
    8.700000    4.374924    4.047804    4.102378
    8.800000    4.212123    3.970896    3.993708
    8.900000    3.922177    3.813030    3.893126
    9.000000    3.913925    3.721482    3.947380
    9.100000    4.000592    3.563799    3.853114
    9.200000    3.879226    3.431018    3.837001
    9.300000    3.614021    3.398573    3.779352
    9.400000    3.584221    3.286437    3.660412
    9.500000    3.535608    3.261468    3.556282
    9.600000    3.513029    3.259964    3.495972
    9.700000    3.413401    3.100885    3.417937
    9.800000    3.224486    3.047224    3.267412
    9.900000    3.181334    2.983246    3.209569
   10.000000    3.108079    2.930022    3.196465
   10.100000    2.977681    2.855137    3.082743
   10.200000    2.853945    2.800429    3.031515
   10.300000    2.779936    2.701771    3.004616
   10.400000    2.803298    2.602659    2.976191
   10.500000    2.725864    2.555705    2.980596
   10.600000    2.622890    2.475004    2.854425
   10.700000    2.621074    2.312737    2.769712
   10.800000    2.562070    2.262311    2.710292
   11.000000    2.425877    2.168495    2.520953
   11.500000    2.039775    1.763782    2.089049
   12.000000    1.725364    1.504304    1.615904
   12.500000    1.455072    1.237686    1.430167
   13.000000    1.292947    1.054219    1.201032
   13.500000    1.018839    0.956953    1.077195
   14.000000    0.905225    0.839085    0.945419
   14.500000    0.814007    0.872639    0.800927
   15.000000    0.746565    0.822192    0.757541
   15.500000    0.702724    0.691952    0.732158
   16.000000    0.660140    0.581947    0.619170
   16.500000    0.574999    0.519317    0.582056
   17.000000    0.513122    0.497237    0.504153
   17.500000    0.461159    0.442664    0.443953
   18.000000    0.408616    0.392582    0.414841
   18.500000    0.387021    0.366766    0.373211
   19.000000    0.350209    0.332000    0.330462
   19.500000    0.324211    0.301597    0.308518
   20.000000    0.289177    0.288698    0.289333
   20.500000    0.287096    0.285033    0.277754
   21.000000    0.333921    0.305353    0.327666
   21.500000    0.437380    0.337766    0.439417
   22.000000    0.248952    0.342716    0.346321
```

Every transition under 30 eV was moved up by the 0.585 eV that brings the gap to HSE06's, with its dipole kept, and ε₁ was found again. That takes the mean static permittivity from 6.65 to 5.86, with principal values from 4.58 to 7.90.

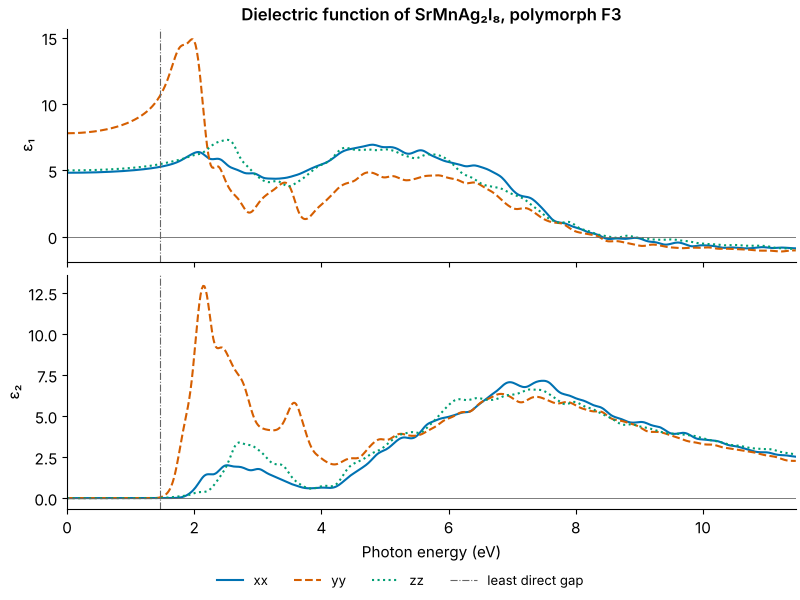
The real (top) and imaginary (bottom) diagonal parts of the dielectric tensor from independent transitions in r²SCAN+rVV10+U, moved up by 0.58 eV to HSE06's gap, smoothed by 0.05 eV.

The table gives the tensor that results, in the axes above, each value as a mean over 0.02 eV. The complex index is n + ik = √ε, the absorption coefficient is α = 4πk/λ, and the reflectance face on is |(√ε − 1)/(√ε + 1)|². In the table n, k and α are those of the mean of the tensor's diagonal, and R is the mean over its three principal polarisations.

| Energy (eV) | ε₁ xx | ε₁ yy | ε₁ zz | ε₁ xy | ε₁ xz | ε₁ yz | ε₂ xx | ε₂ yy | ε₂ zz | ε₂ xy | ε₂ xz | ε₂ yz | n | k | α (1/µm) | R (%) |
| --- | --- | --- | --- | --- | --- | --- | --- | --- | --- | --- | --- | --- | --- | --- | --- | --- |
| 0.0 | 4.81 | 7.79 | 4.99 | -0.25 | -0.31 | 0.49 | 0.00 | 0.00 | 0.00 | 0.00 | 0.00 | 0.00 | 2.422 | 0.000 | 0.00 | 16.9 |
| 0.5 | 4.85 | 7.97 | 5.03 | -0.26 | -0.32 | 0.51 | 0.00 | 0.00 | 0.00 | 0.00 | 0.00 | 0.00 | 2.440 | 0.000 | 0.00 | 17.1 |
| 0.6 | 4.87 | 8.06 | 5.05 | -0.26 | -0.33 | 0.52 | 0.00 | 0.00 | 0.00 | 0.00 | 0.00 | 0.00 | 2.448 | 0.000 | 0.00 | 17.2 |
| 0.7 | 4.89 | 8.17 | 5.07 | -0.27 | -0.33 | 0.53 | 0.00 | 0.00 | 0.00 | 0.00 | 0.00 | 0.00 | 2.459 | 0.000 | 0.00 | 17.4 |
| 0.8 | 4.92 | 8.30 | 5.10 | -0.27 | -0.34 | 0.55 | 0.00 | 0.00 | 0.00 | 0.00 | 0.00 | 0.00 | 2.471 | 0.000 | 0.00 | 17.5 |
| 0.9 | 4.95 | 8.46 | 5.13 | -0.28 | -0.35 | 0.57 | 0.00 | 0.00 | 0.00 | 0.00 | 0.00 | 0.00 | 2.486 | 0.000 | 0.00 | 17.7 |
| 1.0 | 4.98 | 8.66 | 5.17 | -0.29 | -0.36 | 0.59 | 0.00 | 0.00 | 0.00 | 0.00 | 0.00 | 0.00 | 2.504 | 0.000 | 0.00 | 17.9 |
| 1.1 | 5.03 | 8.90 | 5.22 | -0.30 | -0.37 | 0.62 | 0.00 | 0.00 | 0.00 | 0.00 | 0.00 | 0.00 | 2.526 | 0.000 | 0.00 | 18.2 |
| 1.2 | 5.07 | 9.21 | 5.27 | -0.32 | -0.38 | 0.66 | 0.00 | 0.00 | 0.00 | 0.00 | 0.00 | 0.00 | 2.553 | 0.000 | 0.00 | 18.5 |
| 1.3 | 5.13 | 9.60 | 5.33 | -0.33 | -0.40 | 0.71 | 0.00 | 0.00 | 0.00 | 0.00 | 0.00 | 0.00 | 2.586 | 0.000 | 0.00 | 18.9 |
| 1.4 | 5.20 | 10.14 | 5.41 | -0.35 | -0.42 | 0.79 | 0.00 | 0.00 | 0.00 | 0.00 | 0.00 | 0.00 | 2.630 | 0.000 | 0.00 | 19.4 |
| 1.5 | 5.29 | 10.90 | 5.50 | -0.38 | -0.44 | 0.90 | 0.00 | 0.08 | 0.01 | 0.00 | 0.00 | 0.03 | 2.689 | 0.006 | 0.09 | 20.0 |
| 1.6 | 5.40 | 12.03 | 5.60 | -0.43 | -0.48 | 1.04 | 0.00 | 0.34 | 0.04 | -0.01 | 0.00 | 0.10 | 2.771 | 0.023 | 0.37 | 20.8 |
| 1.7 | 5.54 | 13.61 | 5.71 | -0.47 | -0.51 | 1.18 | 0.01 | 1.36 | 0.08 | -0.05 | -0.01 | 0.30 | 2.880 | 0.084 | 1.44 | 21.9 |
| 1.8 | 5.76 | 14.55 | 5.83 | -0.48 | -0.54 | 1.16 | 0.04 | 3.66 | 0.11 | -0.10 | -0.01 | 0.55 | 2.959 | 0.214 | 3.91 | 22.9 |
| 1.9 | 6.05 | 14.42 | 6.00 | -0.47 | -0.60 | 1.16 | 0.19 | 5.39 | 0.16 | -0.10 | 0.00 | 0.66 | 2.987 | 0.321 | 6.17 | 23.7 |
| 2.0 | 6.32 | 15.33 | 6.16 | -0.55 | -0.71 | 1.24 | 0.52 | 8.46 | 0.31 | -0.02 | -0.02 | 1.18 | 3.086 | 0.502 | 10.17 | 25.2 |
| 2.1 | 6.42 | 11.98 | 6.23 | -0.95 | -0.84 | 0.42 | 1.12 | 12.99 | 0.38 | -0.25 | -0.11 | 1.52 | 2.978 | 0.811 | 17.26 | 26.3 |
| 2.2 | 5.94 | 6.40 | 6.53 | -0.41 | -0.86 | -0.01 | 1.52 | 12.85 | 0.37 | -0.84 | -0.24 | 0.88 | 2.672 | 0.920 | 20.51 | 26.0 |
| 2.3 | 5.81 | 4.93 | 6.98 | -0.09 | -0.93 | 0.31 | 1.39 | 9.13 | 0.72 | -0.11 | -0.26 | 0.51 | 2.539 | 0.738 | 17.19 | 24.2 |
| 2.4 | 5.92 | 5.45 | 7.18 | -0.72 | -1.15 | 0.49 | 1.71 | 9.27 | 1.27 | -0.08 | -0.44 | 0.56 | 2.607 | 0.783 | 19.04 | 24.6 |
| 2.5 | 5.45 | 4.02 | 7.29 | -0.74 | -1.24 | 0.76 | 2.07 | 8.95 | 1.84 | -0.43 | -0.78 | 0.62 | 2.513 | 0.853 | 21.61 | 24.4 |
| 2.6 | 5.15 | 3.25 | 7.24 | -0.81 | -1.16 | 0.86 | 1.91 | 8.07 | 2.87 | -0.60 | -1.33 | 1.08 | 2.446 | 0.876 | 23.09 | 23.8 |
| 2.7 | 5.00 | 2.88 | 6.06 | -0.61 | -0.52 | 0.47 | 1.92 | 7.49 | 3.51 | -0.90 | -1.61 | 1.35 | 2.344 | 0.919 | 25.15 | 23.0 |
| 2.8 | 4.75 | 1.93 | 5.46 | -0.46 | -0.18 | 0.27 | 1.81 | 6.79 | 3.23 | -0.98 | -1.41 | 1.31 | 2.202 | 0.896 | 25.43 | 22.0 |
| 2.9 | 4.80 | 1.74 | 4.98 | -0.18 | -0.05 | 0.01 | 1.65 | 5.27 | 3.25 | -1.05 | -1.34 | 1.41 | 2.117 | 0.801 | 23.53 | 20.0 |
| 3.0 | 4.68 | 2.49 | 4.50 | -0.04 | 0.09 | -0.25 | 1.83 | 4.37 | 2.96 | -0.92 | -1.34 | 1.16 | 2.102 | 0.726 | 22.08 | 18.6 |
| 3.1 | 4.37 | 3.02 | 4.16 | 0.08 | 0.40 | -0.19 | 1.62 | 4.20 | 2.66 | -0.85 | -1.30 | 0.97 | 2.077 | 0.680 | 21.38 | 17.8 |
| 3.2 | 4.38 | 3.37 | 4.09 | 0.07 | 0.53 | -0.12 | 1.42 | 4.14 | 2.16 | -0.66 | -0.99 | 1.00 | 2.080 | 0.618 | 20.04 | 17.1 |
| 3.3 | 4.35 | 3.70 | 4.24 | -0.16 | 0.44 | -0.15 | 1.24 | 4.11 | 2.04 | -0.68 | -0.92 | 1.10 | 2.107 | 0.585 | 19.55 | 16.9 |
| 3.4 | 4.40 | 4.12 | 3.95 | -0.18 | 0.63 | -0.41 | 1.08 | 4.53 | 2.06 | -0.99 | -1.01 | 1.23 | 2.126 | 0.601 | 20.73 | 17.5 |
| 3.5 | 4.48 | 3.97 | 3.73 | 0.04 | 0.86 | -0.64 | 0.89 | 5.49 | 1.43 | -1.27 | -0.72 | 1.04 | 2.108 | 0.618 | 21.92 | 17.7 |
| 3.6 | 4.63 | 2.35 | 4.04 | 0.57 | 0.78 | -0.77 | 0.77 | 6.00 | 1.01 | -1.35 | -0.48 | 0.90 | 2.021 | 0.641 | 23.39 | 19.0 |
| 3.7 | 4.80 | 1.28 | 4.34 | 0.88 | 0.74 | -0.86 | 0.63 | 4.64 | 0.74 | -0.95 | -0.36 | 0.62 | 1.934 | 0.518 | 19.43 | 18.6 |
| 3.8 | 5.05 | 1.34 | 4.73 | 0.90 | 0.66 | -0.76 | 0.59 | 3.42 | 0.58 | -0.71 | -0.25 | 0.38 | 1.964 | 0.389 | 14.99 | 17.2 |
| 3.9 | 5.26 | 1.99 | 5.15 | 0.91 | 0.56 | -0.56 | 0.60 | 2.68 | 0.59 | -0.52 | -0.23 | 0.28 | 2.058 | 0.314 | 12.40 | 15.8 |
| 4.0 | 5.44 | 2.39 | 5.43 | 0.94 | 0.60 | -0.48 | 0.65 | 2.42 | 0.74 | -0.37 | -0.26 | 0.34 | 2.124 | 0.299 | 12.14 | 15.6 |
| 4.1 | 5.62 | 2.84 | 5.59 | 0.90 | 0.65 | -0.45 | 0.62 | 2.15 | 0.75 | -0.15 | -0.15 | 0.34 | 2.181 | 0.269 | 11.18 | 15.4 |
| 4.2 | 5.97 | 3.34 | 6.06 | 0.75 | 0.60 | -0.44 | 0.63 | 2.01 | 0.70 | 0.00 | -0.03 | 0.34 | 2.276 | 0.245 | 10.43 | 16.1 |
| 4.3 | 6.34 | 3.82 | 6.62 | 0.59 | 0.54 | -0.46 | 0.85 | 2.16 | 1.11 | 0.00 | 0.04 | 0.34 | 2.383 | 0.288 | 12.56 | 17.6 |
| 4.4 | 6.55 | 4.04 | 6.73 | 0.55 | 0.45 | -0.43 | 1.21 | 2.39 | 1.78 | -0.06 | 0.12 | 0.30 | 2.431 | 0.369 | 16.44 | 18.6 |
| 4.5 | 6.63 | 4.12 | 6.55 | 0.58 | 0.34 | -0.42 | 1.49 | 2.44 | 2.10 | -0.04 | 0.08 | 0.30 | 2.437 | 0.413 | 18.82 | 18.9 |
| 4.6 | 6.74 | 4.52 | 6.51 | 0.54 | 0.32 | -0.41 | 1.74 | 2.42 | 2.26 | 0.00 | 0.08 | 0.31 | 2.472 | 0.433 | 20.18 | 19.3 |
| 4.7 | 6.83 | 4.86 | 6.57 | 0.56 | 0.26 | -0.47 | 2.00 | 2.88 | 2.46 | -0.02 | 0.01 | 0.29 | 2.515 | 0.486 | 23.15 | 20.3 |
| 4.8 | 6.96 | 4.84 | 6.54 | 0.64 | 0.41 | -0.42 | 2.37 | 3.30 | 2.76 | 0.02 | 0.01 | 0.21 | 2.534 | 0.555 | 27.00 | 21.0 |
| 4.9 | 6.82 | 4.61 | 6.50 | 0.65 | 0.35 | -0.37 | 2.78 | 3.63 | 2.88 | 0.20 | 0.22 | 0.20 | 2.520 | 0.614 | 30.51 | 21.3 |
| 5.0 | 6.72 | 4.40 | 6.60 | 0.50 | 0.18 | -0.28 | 2.91 | 3.53 | 3.16 | 0.30 | 0.23 | 0.27 | 2.513 | 0.637 | 32.28 | 21.3 |
| 5.1 | 6.77 | 4.61 | 6.52 | 0.42 | 0.09 | -0.34 | 3.19 | 3.62 | 3.50 | 0.29 | 0.12 | 0.39 | 2.535 | 0.678 | 35.06 | 21.9 |
| 5.2 | 6.62 | 4.46 | 6.35 | 0.37 | 0.15 | -0.44 | 3.56 | 3.92 | 3.82 | 0.29 | 0.08 | 0.43 | 2.524 | 0.746 | 39.33 | 22.4 |
| 5.3 | 6.30 | 4.24 | 6.10 | 0.29 | 0.13 | -0.56 | 3.74 | 3.91 | 3.92 | 0.32 | 0.13 | 0.43 | 2.480 | 0.777 | 41.76 | 22.2 |
| 5.4 | 6.22 | 4.26 | 5.99 | 0.22 | 0.03 | -0.68 | 3.61 | 3.78 | 4.05 | 0.18 | 0.12 | 0.33 | 2.467 | 0.772 | 42.27 | 22.0 |
| 5.5 | 6.47 | 4.38 | 5.86 | 0.38 | 0.05 | -0.69 | 3.74 | 3.80 | 3.96 | 0.18 | 0.02 | 0.19 | 2.483 | 0.772 | 43.03 | 22.1 |
| 5.6 | 6.53 | 4.55 | 6.14 | 0.36 | 0.10 | -0.59 | 4.26 | 3.92 | 4.04 | 0.34 | 0.09 | 0.19 | 2.528 | 0.805 | 45.71 | 22.8 |
| 5.7 | 6.17 | 4.59 | 6.22 | 0.24 | -0.05 | -0.78 | 4.61 | 4.18 | 4.44 | 0.38 | 0.11 | 0.25 | 2.533 | 0.870 | 50.27 | 23.6 |
| 5.8 | 5.99 | 4.63 | 6.19 | 0.19 | -0.06 | -0.85 | 4.73 | 4.35 | 4.81 | 0.32 | -0.05 | -0.05 | 2.536 | 0.912 | 53.62 | 24.0 |
| 5.9 | 5.75 | 4.59 | 6.05 | 0.24 | 0.02 | -0.65 | 4.89 | 4.69 | 5.26 | 0.40 | -0.04 | -0.15 | 2.533 | 0.976 | 58.37 | 24.6 |
| 6.0 | 5.63 | 4.41 | 5.75 | 0.08 | -0.06 | -0.59 | 4.94 | 4.86 | 5.67 | 0.47 | -0.01 | -0.05 | 2.513 | 1.026 | 62.40 | 24.9 |
| 6.1 | 5.50 | 4.35 | 5.31 | -0.03 | -0.13 | -0.71 | 5.06 | 5.01 | 6.00 | 0.39 | -0.15 | -0.03 | 2.492 | 1.075 | 66.46 | 25.4 |
| 6.2 | 5.40 | 4.15 | 4.78 | -0.09 | -0.01 | -0.77 | 5.22 | 5.28 | 6.02 | 0.31 | -0.34 | -0.22 | 2.456 | 1.121 | 70.46 | 25.7 |
| 6.3 | 5.26 | 3.97 | 4.57 | -0.03 | 0.24 | -0.66 | 5.21 | 5.20 | 5.95 | 0.20 | -0.29 | -0.34 | 2.422 | 1.125 | 71.84 | 25.4 |
| 6.4 | 5.41 | 4.13 | 4.38 | 0.01 | 0.24 | -0.60 | 5.44 | 5.43 | 6.08 | 0.28 | -0.13 | -0.33 | 2.444 | 1.155 | 74.91 | 26.0 |
| 6.5 | 5.25 | 3.91 | 4.00 | -0.08 | 0.23 | -0.64 | 5.78 | 5.84 | 6.10 | 0.32 | -0.15 | -0.41 | 2.423 | 1.218 | 80.27 | 26.7 |
| 6.6 | 5.11 | 3.59 | 3.84 | -0.17 | 0.31 | -0.56 | 6.06 | 6.00 | 5.96 | 0.24 | -0.11 | -0.56 | 2.398 | 1.253 | 83.82 | 27.0 |
| 6.7 | 4.85 | 3.35 | 3.76 | -0.16 | 0.39 | -0.42 | 6.37 | 6.20 | 5.98 | 0.17 | 0.03 | -0.67 | 2.381 | 1.299 | 88.19 | 27.5 |
| 6.8 | 4.63 | 2.92 | 3.69 | -0.19 | 0.22 | -0.21 | 6.65 | 6.37 | 6.09 | 0.15 | 0.23 | -0.66 | 2.359 | 1.350 | 93.04 | 28.0 |
| 6.9 | 4.15 | 2.47 | 3.45 | -0.19 | 0.05 | -0.07 | 7.04 | 6.31 | 6.28 | 0.02 | 0.11 | -0.58 | 2.314 | 1.414 | 98.87 | 28.7 |
| 7.0 | 3.52 | 2.14 | 3.20 | -0.04 | 0.07 | -0.05 | 7.07 | 6.12 | 6.29 | -0.03 | 0.05 | -0.42 | 2.245 | 1.446 | 102.60 | 28.9 |
| 7.1 | 3.12 | 2.05 | 3.05 | 0.05 | 0.05 | -0.09 | 6.86 | 5.82 | 6.37 | 0.11 | 0.02 | -0.47 | 2.197 | 1.445 | 103.99 | 28.6 |
| 7.2 | 3.01 | 2.20 | 2.81 | -0.07 | 0.08 | 0.02 | 6.72 | 5.87 | 6.55 | 0.23 | -0.04 | -0.45 | 2.190 | 1.456 | 106.28 | 28.7 |
| 7.3 | 2.92 | 1.99 | 2.38 | -0.22 | 0.11 | 0.04 | 6.92 | 6.14 | 6.64 | 0.16 | 0.00 | -0.40 | 2.172 | 1.512 | 111.84 | 29.6 |
| 7.4 | 2.49 | 1.63 | 2.07 | -0.22 | 0.08 | 0.09 | 7.13 | 6.19 | 6.59 | 0.00 | -0.03 | -0.38 | 2.123 | 1.563 | 117.22 | 30.4 |
| 7.5 | 2.01 | 1.30 | 1.62 | -0.12 | 0.17 | 0.17 | 7.16 | 6.06 | 6.57 | -0.02 | -0.08 | -0.27 | 2.054 | 1.606 | 122.05 | 31.0 |
| 7.6 | 1.40 | 1.10 | 1.29 | -0.10 | 0.23 | 0.03 | 7.03 | 5.89 | 6.27 | 0.01 | 0.05 | -0.22 | 1.973 | 1.622 | 124.91 | 31.2 |
| 7.7 | 1.07 | 1.04 | 1.07 | -0.09 | 0.14 | 0.14 | 6.56 | 5.73 | 6.03 | 0.02 | 0.12 | -0.32 | 1.906 | 1.603 | 125.08 | 30.7 |
| 7.8 | 1.05 | 0.99 | 1.03 | -0.14 | 0.06 | 0.16 | 6.32 | 5.83 | 5.70 | 0.07 | 0.12 | -0.14 | 1.879 | 1.584 | 125.20 | 30.4 |
| 7.9 | 0.86 | 0.64 | 1.17 | -0.21 | -0.02 | 0.09 | 6.26 | 5.87 | 5.77 | 0.00 | 0.07 | -0.19 | 1.861 | 1.603 | 128.37 | 30.8 |
| 8.0 | 0.68 | 0.36 | 0.81 | -0.17 | 0.00 | 0.19 | 6.06 | 5.64 | 5.90 | -0.09 | -0.06 | -0.18 | 1.805 | 1.626 | 131.80 | 31.3 |
| 8.1 | 0.54 | 0.28 | 0.52 | -0.17 | 0.10 | 0.22 | 5.98 | 5.45 | 5.64 | -0.06 | -0.04 | -0.04 | 1.754 | 1.622 | 133.14 | 31.3 |
| 8.2 | 0.31 | 0.17 | 0.44 | -0.25 | 0.09 | 0.11 | 5.80 | 5.35 | 5.51 | -0.20 | -0.04 | 0.05 | 1.713 | 1.621 | 134.70 | 31.4 |
| 8.3 | 0.22 | 0.13 | 0.22 | -0.04 | 0.16 | 0.01 | 5.61 | 5.25 | 5.38 | -0.32 | -0.01 | 0.00 | 1.674 | 1.617 | 136.01 | 31.4 |
| 8.4 | 0.03 | -0.11 | 0.10 | 0.06 | 0.09 | 0.04 | 5.56 | 5.32 | 5.14 | -0.16 | 0.03 | -0.03 | 1.635 | 1.633 | 139.01 | 31.9 |
| 8.5 | -0.22 | -0.39 | 0.03 | -0.03 | 0.13 | 0.01 | 5.22 | 4.99 | 4.98 | -0.15 | -0.03 | 0.00 | 1.561 | 1.622 | 139.72 | 32.1 |
| 8.6 | -0.13 | -0.32 | -0.09 | 0.04 | 0.17 | -0.03 | 4.93 | 4.76 | 4.78 | -0.25 | 0.05 | -0.04 | 1.524 | 1.583 | 138.00 | 31.3 |
| 8.7 | -0.15 | -0.36 | -0.06 | 0.15 | 0.13 | -0.01 | 4.85 | 4.73 | 4.49 | -0.19 | 0.12 | -0.07 | 1.500 | 1.563 | 137.82 | 31.0 |
| 8.8 | -0.18 | -0.48 | 0.10 | 0.16 | -0.01 | 0.02 | 4.66 | 4.61 | 4.46 | -0.12 | 0.10 | -0.07 | 1.483 | 1.544 | 137.71 | 30.6 |
| 8.9 | -0.08 | -0.55 | -0.01 | 0.13 | 0.01 | 0.06 | 4.58 | 4.50 | 4.52 | -0.05 | -0.06 | -0.06 | 1.470 | 1.541 | 139.05 | 30.7 |
| 9.0 | -0.11 | -0.70 | -0.10 | 0.10 | 0.16 | 0.06 | 4.65 | 4.35 | 4.36 | -0.09 | -0.03 | 0.04 | 1.442 | 1.543 | 140.78 | 31.0 |
| 9.1 | -0.33 | -0.70 | -0.12 | 0.16 | 0.15 | -0.07 | 4.61 | 4.08 | 4.31 | -0.08 | 0.07 | 0.04 | 1.408 | 1.538 | 141.82 | 31.1 |
| 9.2 | -0.40 | -0.57 | -0.22 | 0.18 | 0.11 | -0.06 | 4.40 | 4.03 | 4.20 | -0.03 | 0.09 | -0.06 | 1.384 | 1.521 | 141.81 | 30.8 |
| 9.3 | -0.46 | -0.64 | -0.23 | 0.18 | 0.07 | -0.03 | 4.38 | 4.04 | 4.07 | 0.03 | 0.10 | -0.04 | 1.368 | 1.521 | 143.41 | 31.0 |
| 9.4 | -0.64 | -0.76 | -0.24 | 0.12 | 0.04 | -0.05 | 4.15 | 3.95 | 3.97 | 0.08 | 0.05 | -0.04 | 1.326 | 1.518 | 144.66 | 31.3 |
| 9.5 | -0.54 | -0.82 | -0.19 | 0.06 | 0.08 | -0.05 | 3.90 | 3.81 | 3.91 | 0.01 | 0.01 | -0.07 | 1.303 | 1.487 | 143.20 | 30.7 |
| 9.6 | -0.41 | -0.85 | -0.26 | 0.14 | 0.14 | -0.04 | 3.92 | 3.69 | 3.94 | 0.02 | 0.06 | -0.08 | 1.300 | 1.482 | 144.21 | 30.7 |
| 9.7 | -0.53 | -0.88 | -0.32 | 0.10 | 0.11 | -0.02 | 4.01 | 3.54 | 3.85 | 0.08 | 0.14 | -0.09 | 1.277 | 1.486 | 146.09 | 31.1 |
| 9.8 | -0.75 | -0.83 | -0.36 | 0.07 | 0.01 | 0.03 | 3.84 | 3.43 | 3.85 | 0.06 | 0.13 | -0.08 | 1.248 | 1.484 | 147.44 | 31.3 |
| 9.9 | -0.70 | -0.84 | -0.49 | 0.06 | 0.01 | 0.00 | 3.59 | 3.39 | 3.75 | 0.07 | 0.07 | -0.02 | 1.218 | 1.469 | 147.39 | 31.3 |
| 10.0 | -0.64 | -0.84 | -0.52 | 0.03 | 0.01 | -0.04 | 3.58 | 3.27 | 3.65 | 0.05 | 0.07 | -0.05 | 1.204 | 1.455 | 147.44 | 31.0 |
| 10.1 | -0.68 | -0.79 | -0.57 | 0.05 | 0.02 | -0.04 | 3.52 | 3.27 | 3.54 | 0.04 | 0.05 | -0.08 | 1.189 | 1.447 | 148.14 | 31.0 |
| 10.2 | -0.72 | -0.91 | -0.57 | 0.03 | 0.04 | -0.02 | 3.51 | 3.23 | 3.48 | 0.03 | 0.05 | -0.10 | 1.173 | 1.453 | 150.18 | 31.4 |
| 10.3 | -0.85 | -0.92 | -0.65 | 0.07 | 0.03 | 0.01 | 3.39 | 3.09 | 3.40 | 0.01 | 0.07 | -0.12 | 1.136 | 1.448 | 151.18 | 31.8 |
| 10.4 | -0.83 | -0.91 | -0.65 | 0.09 | 0.00 | 0.05 | 3.21 | 3.04 | 3.26 | 0.06 | 0.07 | -0.10 | 1.112 | 1.426 | 150.36 | 31.6 |
| 10.5 | -0.82 | -0.93 | -0.62 | 0.06 | 0.00 | 0.07 | 3.18 | 2.97 | 3.21 | 0.09 | 0.03 | -0.07 | 1.102 | 1.415 | 150.59 | 31.4 |
| 10.6 | -0.88 | -0.95 | -0.67 | 0.00 | 0.03 | 0.05 | 3.09 | 2.92 | 3.19 | 0.06 | 0.01 | -0.03 | 1.082 | 1.415 | 152.06 | 31.8 |
| 10.7 | -0.89 | -0.98 | -0.69 | 0.04 | 0.04 | 0.05 | 2.96 | 2.85 | 3.07 | 0.02 | 0.04 | -0.06 | 1.055 | 1.402 | 152.06 | 31.9 |
| 10.8 | -0.86 | -1.02 | -0.67 | 0.07 | 0.04 | 0.08 | 2.84 | 2.80 | 3.03 | 0.06 | 0.03 | 0.00 | 1.040 | 1.390 | 152.10 | 31.8 |
| 10.9 | -0.79 | -1.06 | -0.69 | 0.03 | 0.06 | 0.02 | 2.78 | 2.69 | 3.00 | 0.07 | 0.04 | 0.02 | 1.025 | 1.377 | 152.10 | 31.8 |
| 11.0 | -0.80 | -1.05 | -0.70 | 0.04 | 0.07 | -0.01 | 2.81 | 2.59 | 2.99 | 0.05 | 0.07 | -0.01 | 1.017 | 1.374 | 153.13 | 31.9 |
| 11.1 | -0.87 | -1.06 | -0.82 | 0.05 | 0.04 | 0.00 | 2.70 | 2.55 | 2.97 | 0.07 | 0.11 | -0.04 | 0.993 | 1.381 | 155.31 | 32.6 |
| 11.2 | -0.82 | -1.13 | -0.88 | 0.03 | -0.01 | 0.03 | 2.62 | 2.45 | 2.83 | 0.09 | 0.12 | -0.04 | 0.962 | 1.367 | 155.19 | 32.9 |
| 11.3 | -0.83 | -1.09 | -0.88 | 0.01 | -0.07 | 0.03 | 2.62 | 2.29 | 2.76 | 0.07 | 0.06 | -0.02 | 0.945 | 1.352 | 154.86 | 32.8 |
| 11.4 | -0.87 | -1.03 | -0.92 | 0.03 | -0.04 | 0.02 | 2.55 | 2.27 | 2.70 | 0.07 | -0.01 | -0.01 | 0.932 | 1.345 | 155.36 | 32.8 |
| 11.5 | -0.89 | -1.07 | -0.97 | 0.01 | 0.03 | 0.01 | 2.48 | 2.25 | 2.60 | 0.09 | -0.01 | -0.02 | 0.909 | 1.343 | 156.50 | 33.3 |
| 12.0 | -0.93 | -1.00 | -1.03 | -0.06 | 0.03 | 0.02 | 2.08 | 1.81 | 2.19 | 0.04 | 0.05 | 0.03 | 0.796 | 1.273 | 154.82 | 34.4 |
| 12.5 | -0.91 | -0.88 | -1.03 | -0.03 | 0.01 | 0.02 | 1.75 | 1.51 | 1.70 | 0.02 | 0.08 | -0.02 | 0.694 | 1.192 | 151.08 | 35.4 |
| 13.0 | -0.80 | -0.79 | -0.87 | -0.02 | -0.03 | 0.01 | 1.51 | 1.29 | 1.52 | 0.02 | 0.01 | -0.02 | 0.646 | 1.112 | 146.58 | 34.6 |
| 13.5 | -0.74 | -0.62 | -0.75 | -0.04 | -0.03 | 0.00 | 1.36 | 1.08 | 1.28 | -0.02 | 0.03 | -0.04 | 0.601 | 1.031 | 141.11 | 33.8 |
| 14.0 | -0.60 | -0.49 | -0.56 | -0.03 | 0.02 | 0.02 | 1.05 | 0.97 | 1.09 | -0.01 | 0.04 | -0.04 | 0.558 | 0.930 | 131.90 | 32.2 |
| 14.5 | -0.46 | -0.39 | -0.47 | -0.01 | -0.01 | 0.00 | 0.93 | 0.87 | 0.98 | 0.01 | 0.03 | 0.01 | 0.542 | 0.855 | 125.70 | 30.3 |
| 15.0 | -0.31 | -0.21 | -0.35 | -0.02 | -0.03 | 0.02 | 0.80 | 0.82 | 0.82 | 0.00 | 0.00 | -0.01 | 0.537 | 0.760 | 115.52 | 27.0 |
| 15.5 | -0.23 | -0.15 | -0.21 | -0.02 | -0.03 | 0.03 | 0.74 | 0.71 | 0.74 | 0.00 | 0.00 | -0.01 | 0.528 | 0.689 | 108.22 | 24.8 |
| 16.0 | -0.13 | -0.16 | -0.17 | 0.00 | 0.00 | 0.00 | 0.71 | 0.69 | 0.74 | -0.02 | -0.02 | 0.03 | 0.536 | 0.664 | 107.73 | 23.5 |
| 16.5 | -0.08 | -0.13 | -0.15 | 0.01 | 0.00 | 0.01 | 0.66 | 0.60 | 0.65 | 0.00 | -0.01 | -0.01 | 0.514 | 0.620 | 103.75 | 23.2 |
| 17.0 | -0.08 | -0.05 | -0.06 | 0.00 | -0.01 | 0.00 | 0.60 | 0.53 | 0.58 | 0.01 | 0.01 | 0.01 | 0.505 | 0.564 | 97.18 | 21.8 |
| 17.5 | -0.01 | 0.03 | -0.01 | -0.01 | 0.00 | 0.00 | 0.53 | 0.51 | 0.52 | 0.00 | 0.01 | 0.00 | 0.509 | 0.507 | 89.92 | 19.6 |
| 18.0 | 0.05 | 0.07 | 0.05 | 0.00 | -0.01 | 0.01 | 0.48 | 0.45 | 0.45 | 0.00 | 0.01 | 0.00 | 0.510 | 0.450 | 82.01 | 17.8 |
| 18.5 | 0.11 | 0.12 | 0.12 | 0.01 | 0.00 | -0.01 | 0.41 | 0.40 | 0.42 | 0.00 | 0.01 | 0.00 | 0.522 | 0.394 | 73.91 | 15.6 |
| 19.0 | 0.18 | 0.18 | 0.15 | -0.01 | -0.01 | 0.00 | 0.40 | 0.37 | 0.39 | 0.00 | 0.00 | -0.01 | 0.545 | 0.354 | 68.16 | 13.2 |
| 19.5 | 0.21 | 0.23 | 0.23 | 0.00 | 0.00 | 0.00 | 0.36 | 0.34 | 0.34 | 0.00 | 0.00 | 0.00 | 0.564 | 0.308 | 60.89 | 11.2 |
| 20.0 | 0.27 | 0.29 | 0.29 | 0.00 | 0.00 | 0.00 | 0.33 | 0.30 | 0.31 | 0.00 | 0.00 | 0.00 | 0.595 | 0.265 | 53.63 | 9.0 |
| 20.5 | 0.33 | 0.35 | 0.35 | 0.00 | 0.00 | 0.00 | 0.30 | 0.30 | 0.29 | -0.01 | 0.01 | 0.00 | 0.629 | 0.234 | 48.54 | 7.1 |
| 21.0 | 0.41 | 0.42 | 0.42 | 0.00 | 0.00 | 0.00 | 0.29 | 0.28 | 0.28 | 0.00 | 0.00 | 0.00 | 0.677 | 0.209 | 44.49 | 5.2 |
| 21.5 | 0.51 | 0.49 | 0.52 | 0.00 | 0.00 | 0.00 | 0.31 | 0.30 | 0.31 | -0.01 | 0.00 | 0.00 | 0.741 | 0.206 | 44.90 | 3.6 |
| 22.0 | 0.43 | 0.53 | 0.55 | 0.00 | 0.00 | -0.02 | 0.46 | 0.33 | 0.42 | 0.00 | 0.00 | 0.01 | 0.759 | 0.268 | 59.66 | 4.2 |
| 22.5 | 0.47 | 0.65 | 0.56 | 0.00 | 0.00 | 0.01 | 0.27 | 0.32 | 0.33 | -0.01 | 0.00 | 0.00 | 0.774 | 0.199 | 45.31 | 3.0 |

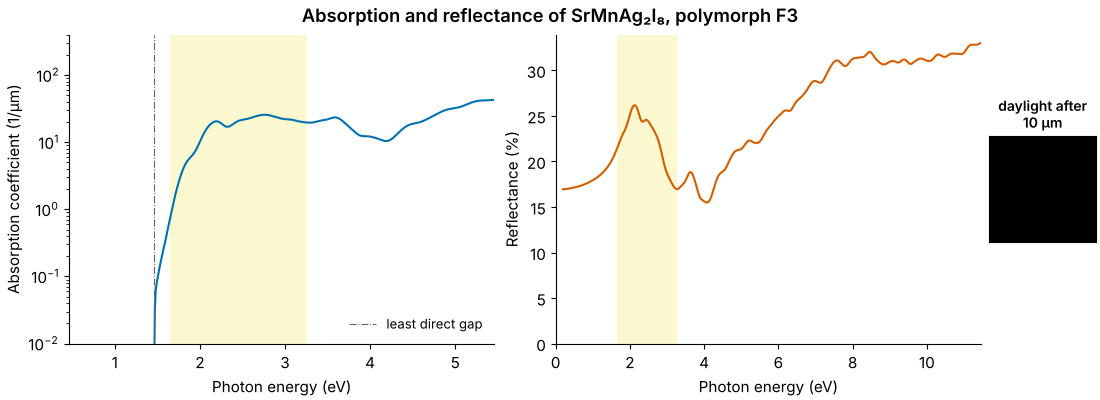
The absorption coefficient of the mean permittivity (left), and the reflectance face on as a mean over polarisations, smoothed by 0.05 eV (middle), moved up by 0.58 eV to HSE06's gap. Yellow marks the visible range. The square is the colour of daylight after 10 µm of the crystal, with no loss to reflection.

Daylight that has passed 10 µm of the crystal has the CIELAB coordinates L* 0, a* 0, b* 0, which is black. With no shift it has L* 0, a* 0, b* 0, which is black. Daylight and the eye are the CIE's standards, D65 and the observer of 1931.

These are the most prominent peaks of the mean ε₂ between bands below 11 eV, after smoothing by 0.1 eV. The shares are those of the transitions within 0.25 eV of each, by the shells on which they start and end.

| Energy (eV) | ε₂ | Largest shares |
| --- | --- | --- |
| 2.18 | 4.46 | I p → I p 62% and Ag d → I p 20% |
| 7.40 | 6.58 | I p → Sr d 26%, I p → I p 12% and I p → I d 11% |

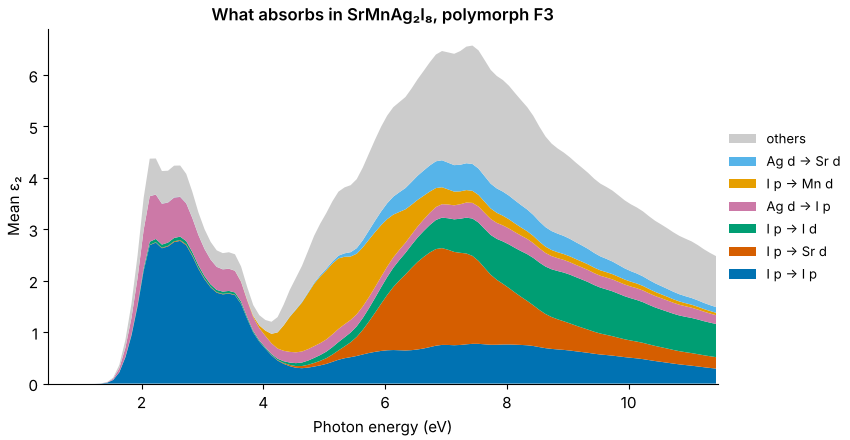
The mean ε₂, moved up by 0.58 eV to HSE06's gap, smoothed by 0.1 eV and split by the shells on which its transitions start and end. The shares are those at the coarser mesh's points, by the states' weights in the atoms' spheres.

#### Energy loss and films

A fast electron loses energy in proportion to −Im(1/ε), which peaks at a plasmon, where ε₁ passes through zero. A peak at which ε₁ stays far from zero comes from transitions between bands, and the main plasmon can lie above the range shown. Local fields, which are left out, move such peaks, and transitions above 30 eV count here only by their static part.

A free-standing film of thickness d passes the share |(1 − r²) e^(iδ) / (1 − r² e^(2iδ))|² of the light, with r = (√ε − 1)/(√ε + 1) and δ = 2π √ε d/λ. The table gives it in %, for the mean permittivity.

| Wavelength (nm) | 50 nm | 200 nm | 1000 nm |
| --- | --- | --- | --- |
| 193 | 1.5 | 0.0 | 0.0 |
| 248 | 14.2 | 0.1 | 0.0 |
| 355 | 24.7 | 1.0 | 0.0 |
| 405 | 24.0 | 1.0 | 0.0 |
| 486 | 19.5 | 0.8 | 0.0 |
| 589 | 19.1 | 1.7 | 0.0 |
| 656 | 29.8 | 18.5 | 0.1 |
| 1064 | 65.0 | 97.9 | 68.1 |
| 1550 | 80.2 | 53.2 | 75.0 |
| 2500 | 91.4 | 52.3 | 97.7 |

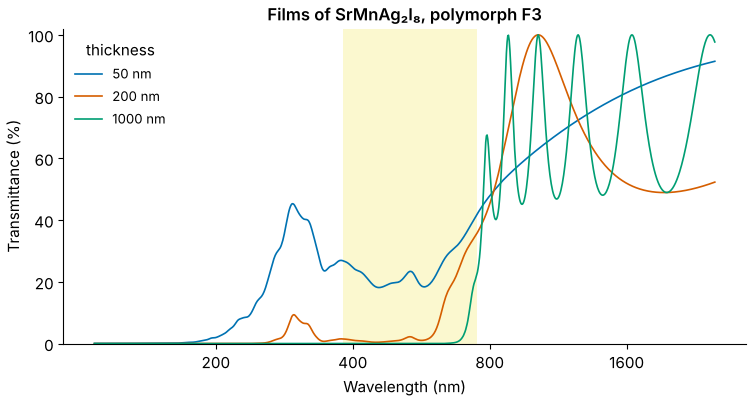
The transmittance of free-standing films of fine grains, with their interference fringes, moved up by 0.58 eV to HSE06's gap. Yellow marks the visible range.

#### Refractive index

Under the gap the principal indices are the roots of the tensor's eigenvalues, and the birefringence is the greatest less the least. The lattice's part, which lowers the index in the infrared, is left out.

| Wavelength (nm) | Least | Middle | Greatest | Mean | Birefringence |
| --- | --- | --- | --- | --- | --- |
| 1064 | 2.181 | 2.326 | 3.039 | 2.515 | 0.858 |
| 1550 | 2.157 | 2.289 | 2.902 | 2.450 | 0.745 |
| 2500 | 2.146 | 2.272 | 2.843 | 2.420 | 0.698 |
| 5000 | 2.141 | 2.264 | 2.819 | 2.408 | 0.678 |

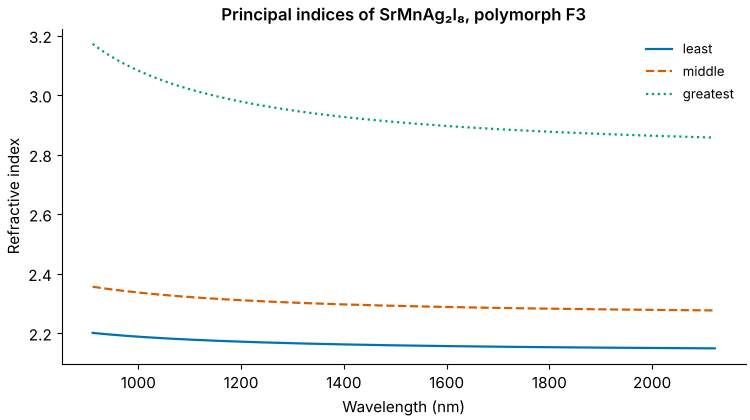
The three principal refractive indices where the crystal doesn't absorb by direct transitions, moved up by 0.58 eV to HSE06's gap. The lattice's part is left out.

Up to 1.10 eV the mean permittivity fits Sellmeier's form n² = 3.9712 + 1.8929 λ²/(λ² − 0.27269), with λ in µm, and misses by 1.9e-04 as a root mean square. From it come the group index, n − λ dn/dλ, and the dispersion of the group velocity, λ³/(2πc²) d²n/dλ². The lattice's part, which turns the dispersion negative in the infrared, is left out.

| Wavelength (nm) | Index | Group index | Dispersion (fs²/mm) |
| --- | --- | --- | --- |
| 1550 | 2.471 | 2.582 | 1053 |
| 2500 | 2.439 | 2.476 | 519 |

#### As a solar absorber

A film of thickness d with a mirror behind it absorbs the share 1 − exp(−2αd) of each energy in the standard spectrum AM1.5G (ASTM G173, 1000 W/m²), which gives its short-circuit current J. Its dark current is taken as the emission of a perfect absorber with its gap of 1.4608 eV, without spin–orbit coupling, at 300 K: J₀ = 2πq (kT)³ (x² + 2x + 2) exp(−x)/(h³c²) = 2.61e-19 mA/cm², with q the electron's charge and x the gap over kT. So a weak edge lowers the current, and isn't allowed to raise the open-circuit voltage, V = kT ln(J/J₀ + 1)/q. The efficiency is the greatest power on the diode's curve, J × V × the fill factor, over the sunlight's. All the sunlight above the gap would give 30.4 mA/cm² and 32.6%, which is Shockley and Queisser's limit. Defects, reflection and transport are left out.

| Thickness (nm) | J (mA/cm²) | Share of the light above the gap (%) | V (V) | Fill factor | Efficiency (%) |
| --- | --- | --- | --- | --- | --- |
| 50 | 15.74 | 52 | 1.177 | 0.896 | 16.6 |
| 100 | 19.51 | 64 | 1.183 | 0.896 | 20.7 |
| 200 | 22.05 | 72 | 1.186 | 0.897 | 23.4 |
| 500 | 24.50 | 81 | 1.189 | 0.897 | 26.1 |
| 1000 | 26.03 | 86 | 1.190 | 0.897 | 27.8 |
| 2000 | 27.42 | 90 | 1.192 | 0.897 | 29.3 |
| 5000 | 28.96 | 95 | 1.193 | 0.897 | 31.0 |

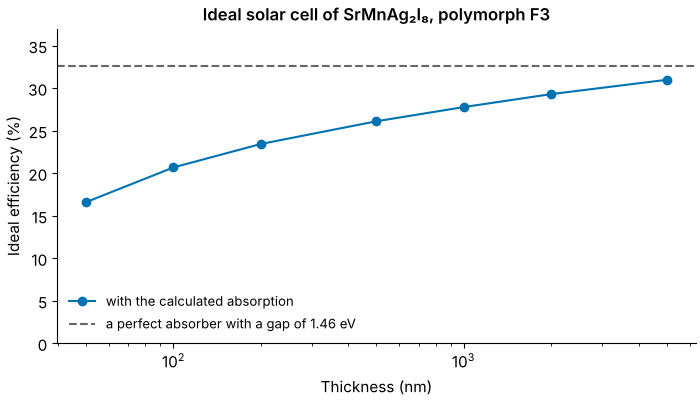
An ideal solar cell's efficiency against the film's thickness, with two passes of the light and a perfect absorber's dark current.

#### Error bars

Each value was found again from the coarser mesh's spectrum, and with the gap raised by its own error bar. Its error bar is the root of the sum of the two changes' squares. That covers the sampling of the Brillouin zone alone, and not along a₂ and a₃, where both meshes have the same count. The last column has each value with r²SCAN+rVV10+U's own gap, and so shows how much it hangs on the functional. Neither covers excitons, local fields or the lattice's motion.

|  | Finer mesh | Coarser mesh | Gap raised by its error bar | ± | With no shift |
| --- | --- | --- | --- | --- | --- |
| Mean electronic permittivity after the shift | 5.864 | 5.486 | 5.844 | 0.379 | 6.651 |
| Least principal permittivity | 4.576 | 4.053 | 4.565 | 0.522 | 4.952 |
| Greatest principal permittivity | 7.900 | 7.443 | 7.864 | 0.459 | 9.368 |
| Mean index at 1064 nm | 2.5153 | 2.4190 | 2.5086 | 0.0966 | – |
| Birefringence at 1064 nm without local fields | 0.8577 | 0.8751 | 0.8481 | 0.0199 | – |
| Energy at which absorption first reaches 1 per µm (eV) | 1.671 | 1.811 | 1.689 | 0.141 | 1.121 |
| Absorption 0.5 eV above the least direct gap (1/µm) | 7.98 | 12.05 | 8.05 | 4.07 | 5.49 |
| Absorption 1 eV above the least direct gap (1/µm) | 20.98 | 20.21 | 21.15 | 0.79 | 15.69 |
| Ideal solar efficiency of a 500 nm film (%) | 26.11 | 21.25 | 25.94 | 4.87 | 24.05 |
| Ideal solar efficiency of a 2 µm film (%) | 29.31 | 23.11 | 29.15 | 6.19 | 26.27 |
| Solar limit of a perfect absorber with the same gap (%) | 32.60 | 32.60 | 32.33 | 0.28 | 28.30 |
| Reflectance at 589 nm (%) | 26.31 | 22.94 | 26.21 | 3.37 | 23.27 |

The error bar of HSE06's gaps is the 0.0186 eV between its two meshes, and covers the mesh alone.

#### Limits

The shift rests on HSE06. Another hybrid can give another gap, which the error bars don't cover.

Local fields differ between the axes, so they can change the birefringence by far more than its error bar here. A self-consistent response to a field includes them, and this spectrum doesn't.

Gaussians at a few k-points give the absorption just above the edge as separate bumps, and what they spill under the least direct gap is cut from ε₂ but kept in ε₁. So the onset and any thin film's efficiency are rough.

Transitions within an open shell (d–d or f–f), which are weak but can set a crystal's colour, aren't described by independent electrons. Nor are the multiplets and the pull of a hole left in such a shell, so an edge that starts on one is rough.



Further known sources of error: the limited number of empty bands.
